# Simulated properties of MnSnOF6, polymorph S6

The nominal charges in MnSnOF6 are Mn +4, Sn +4, O -2 and F -1. A structure search gave the polymorphs and their orderings their names. “The learned potential” is the interatomic potential of that search. Our DFT code, like VASP, is a plane-wave DFT code. r²SCAN+EpsX is a hybrid whose share of exact exchange is set by the crystal's calculated ε∞. These logs supplement a report on the compound, whose other calculations supply the inputs that aren't derived here.

## Magnetism of MnSnOF6, polymorph S6

These runs look for the magnetic ground state. They fix a Hubbard U, try several fillings of the open shells, and go on to compare spin orders where there are any to compare.

Starting structure, polymorph S6, as r²SCAN+rVV10 relaxed it
atoms  volume (Å³ an atom)
36     14.465

Our DFT code, linear response in r²SCAN+U, polymorph S6, in a first state, with U in = Mn 4.0 eV, cell repeated 1×1×1
Crystal: 36 atoms, lattice volume = 520.749 Å³
Mn (atom 28 and its equivalents): n₀ = 5.1340, χ₀ = -0.0282 eV⁻¹, χ = -0.0264 eV⁻¹, U = 2.531 eV

Mean energy of the shell's filled levels (eV), polymorph S6, and the U at which r²SCAN+U meets HSE06: U in + (HSE06 − at U in) / (at U in + 1 − at U in)
element  measured from                      HSE06  at U in  at U in + 1  U (eV)
Mn       the mean of the filled F p levels  2.89   1.251    0.722        0.9

Our DFT code, linear response in r²SCAN+U, polymorph S6, in the lowest state of an earlier search, with U in = Mn 0.9 eV, cell repeated 1×1×1
Crystal: 36 atoms, lattice volume = 520.749 Å³
Mn (atom 28 and its equivalents): n₀ = 5.1613, χ₀ = -0.0415 eV⁻¹, χ = -0.0364 eV⁻¹, U = 3.362 eV
Mn (atom 29 and its equivalents): n₀ = 5.1613, χ₀ = -0.0415 eV⁻¹, χ = -0.0364 eV⁻¹, U = 3.362 eV

Our DFT code, linear response in r²SCAN+U, polymorph S6, in the lowest state of an earlier search, with U in = Mn 3.36 eV, cell repeated 1×1×1
Crystal: 36 atoms, lattice volume = 520.749 Å³
Mn (atom 28 and its equivalents): n₀ = 5.1393, χ₀ = -0.0304 eV⁻¹, χ = -0.0281 eV⁻¹, U = 2.684 eV

Our DFT code, linear response in r²SCAN+U, polymorph S6, in the lowest state of the search below, with U in = Mn 2.68 eV, cell repeated 1×1×1
Crystal: 36 atoms, lattice volume = 520.749 Å³
Mn (atom 28 and its equivalents): n₀ = 5.1451, χ₀ = -0.0329 eV⁻¹, χ = -0.0301 eV⁻¹, U = 2.857 eV

U by element, polymorph S6. The U used comes from the state before the last search, as the mean over that element's sites, and the last column is how far it moves when recalculated in that search's lowest state
element  U used (eV)  from             change (eV)
Mn       2.68         linear response  0.18

Occupation-matrix control in r²SCAN+U, polymorph S6, Mn with 3 electrons: 12 of 12 starts converged, and the lowest 10 end within 1 meV an ion of each other
above lowest (eV an ion)  gap (eV)  moments (μB)
0.0000                    2.76      O |m| 0.56 to 0.56 Mn |m| 4.26 to 4.26

Our DFT code, U-ramping in r²SCAN+U, polymorph S6 (some columns)
ramp step   1: up U = 0.0000 eV  F+E_penalty+E_count = -61487.86050319 eV  (n_scf = 18, accepted)
ramp step   2: up U = 0.2500 eV  F+E_penalty+E_count = -61487.74024605 eV  (n_scf = 10, accepted)
ramp step   3: up U = 0.5000 eV  F+E_penalty+E_count = -61487.62234375 eV  (n_scf = 10, accepted)
ramp step   4: up U = 1.0000 eV  F+E_penalty+E_count = -61487.39328113 eV  (n_scf = 10, accepted)
ramp step   5: up U = 1.5000 eV  F+E_penalty+E_count = -61487.17271762 eV  (n_scf = 11, accepted)
ramp step   6: up U = 2.2500 eV  F+E_penalty+E_count = -61486.85666222 eV  (n_scf = 11, accepted)
ramp step   7: up U = 2.6800 eV  F+E_penalty+E_count = -61486.68293373 eV  (n_scf = 11, accepted)

The routes to the ground state at that U, polymorph S6. Each is named for its start, which the run is free to leave. The fillings tried have the nominal charge's count of electrons, or one within an electron of it. Where none of them beat the state that the search began with, an element's lowest filling is that state's
route                          E (eV)        gap (eV)  moments (μB)
lowest of all                  -61486.72171  2.774     O -0.56,-0.56,-0.56,-0.56 Mn +4.26,+4.26,+4.26,+4.26
each element's lowest filling  -61486.68293  2.757     O +0.56,+0.56,+0.56,+0.56 Mn +4.26,+4.26,+4.26,+4.26
Our code's search              -61486.72171  2.774     O -0.56,-0.56,-0.56,-0.56 Mn +4.26,+4.26,+4.26,+4.26
U-ramping                      -61486.68293  2.758     O +0.56,+0.56,+0.56,+0.56 Mn +4.26,+4.26,+4.26,+4.26

The state that goes on, after relaxation of the cell and atoms in r²SCAN+U+D4, polymorph S6
state      atoms  volume (Å³ an atom)  space group  E (eV)        gap (eV)  moments (μB)
filling 1  36     14.752               P4_222       -61488.56694  2.995     O +0.56,+0.56,+0.56,+0.56 Mn +4.28,+4.28,+4.28,+4.28

The primitive cell to which the supercells and wavevectors below refer, and its spins, polymorph S6
a =  -0.0004  -0.0007   8.0316  (Å; length 8.032)
b =   8.1311   0.0007  -0.0004  (Å; length 8.131)
c =   0.0007   8.1319  -0.0007  (Å; length 8.132)
element  fractional position   moment (μB)
O        0.9997 0.4263 0.5002  +0.56
O        0.4995 0.5002 0.5740  +0.56
Mn       0.7496 0.2533 0.2536  +4.28
Mn       0.7497 0.7472 0.7472  +4.28
Mn       0.2497 0.2533 0.7472  +4.28
Mn       0.2497 0.7470 0.2534  +4.28

Collinear spin orders in r²SCAN+U, polymorph S6, with each oxygen molecule as one spin at its centre: the lowest 14 of 18, each against parallel spins in its own supercell (rows of the matrix on the primitive cell)
supercell    spins         above parallel (meV a primitive cell)  gap (eV)
100/011/002  uudddddduuuu  -47.506                                3.13
100/010/002  uudddddduuuu  -42.673                                3.01
100/011/002  uuuddddduuuu  -42.425                                3.08
101/010/002  uuuddddduduu  -39.721                                3.09
101/010/002  uuuudddudduu  -37.856                                3.12
100/010/001  uudddd        -33.515                                3.01
100/010/001  ududud        -33.425                                3.01
100/010/001  uuudud        -33.282                                3.01
100/010/001  uduudd        -32.774                                3.01
100/010/001  uuuudd        -32.743                                3.00
100/011/002  uduuuuuddddd  -30.782                                3.12
100/011/002  uduudduddduu  -28.302                                3.11
100/011/002  uuuudduudduu  -28.235                                3.10
101/010/002  uuuduudduddd  -22.904                                3.08

The order that is called the lowest from here on, polymorph S6
uudddddduuuu in 100/011/002

Heisenberg fit, E = −Σ J s·s′ over pairs of unit spins within 7.0 Å, polymorph S6: 18 orders, rms energy 32.367 meV, rms miss of an order that is left out 0.098 meV
pair   distance (Å)  pairs a cell  J (meV)  error (meV)
Mn–Mn  5.68–5.68     10            -0.422   0.003
Mn–Mn  5.75–5.75     12            -0.581   0.002
Mn–Mn  5.82–5.82     2             -0.541   0.010
Mn–O   3.48–3.48     8             -2.111   0.005
Mn–O   6.66–6.66     8             0.014    0.005
Mn–O   6.75–6.75     16            0.001    0.002
O–O    4.01–4.02     2             -0.018   0.011

Our DFT code, HSE06, polymorph S6, the lowest order, run in supercell 100/011/002
Crystal: 72 atoms, lattice volume = 1062.126 Å³
Magnetization: 0.0000 μB (308.0000 up, 308.0000 down)
Absolute magnetization: 47.8288 μB (∫|ρ↑−ρ↓|, with the PAW one-centre terms)
E sigma→0 (E₀):  -122754.179051 eV

Our DFT code, HSE06, polymorph S6, a rival (uuuddddduuuu in 100/011/002), run in supercell 100/011/002
Crystal: 72 atoms, lattice volume = 1062.126 Å³
Magnetization: 10.0000 μB (313.0000 up, 303.0000 down)
Absolute magnetization: 47.8833 μB (∫|ρ↑−ρ↓|, with the PAW one-centre terms)
E sigma→0 (E₀):  -122754.166087 eV

That rival above the lowest order, polymorph S6. It is the closest among the orders that fit one supercell with the lowest, kept their moments before the hybrid and differ from it in the fitted pairs' alignments. The hybrid's difference is rounded to a hundredth of a meV
functional  meV a primitive cell
r²SCAN+U    5.081
HSE06       6.480
other orders that lie below that rival in r²SCAN+U and weren't run in HSE06: 1, the nearest within 4.833 meV of the lowest

Classical Monte Carlo on the fitted couplings, without anisotropy, polymorph S6. The order parameter m is the root of the spins' share in their strongest wavevector, and the other columns are the largest cell's. χ is from the net moment's mean square with nothing subtracted, so in a cell with a net moment it grows with the cell
T (K)  m, 384 spins  m, 1296 spins  m, 3072 spins  C (k_B a spin)  χ (μB/T a spin)  net moment / saturation  wavevector
4.09   0.893         0.887          0.883          0.91            0.0528           0.005                    0 0.5 0.5
5.06   0.864         0.856          0.853          0.98            0.0583           0.006                    0 0.5 0.5
6.71   0.814         0.803          0.798          1.00            0.0632           0.007                    0 0.5 0.5
8.91   0.734         0.718          0.708          1.48            0.0627           0.008                    0 0.5 0.5
11     0.638         0.610          0.602          1.58            0.0613           0.009                    0 0.5 0.5
14.6   0.325         0.219          0.151          1.11            0.0714           0.011                    0 0.5 0.5
19.4   0.234         0.142          0.098          0.57            0.0679           0.013                    0 0.5 0.375
24     0.228         0.133          0.090          0.39            0.0598           0.013                    0 0.375 0.5
31.8   0.223         0.129          0.087          0.25            0.048            0.014                    0 0.125 0.375

Peaks in that Monte Carlo, polymorph S6
spins  peak of m's variance (K)  maximum of smoothed C (K)  its height (k_B a spin)
384    13.71                     12.7                       1.75
1296   13.66                     12.7                       1.93
3072   13.57                     12.7                       1.82
peak of m's variance for 8 sets of couplings drawn from the fit's errors, each cooled through half as many temperatures, 384 spins (K): 14.07, 14.15, 14.14, 14.12, 14.06, 14.1, 14.04, 14.11
their standard deviation (K): 0.04
m at the lowest temperature (0.803 K), from the smallest cell to the largest: 0.980, 0.979, 0.978
the largest cell's strongest wavevector at the 43 temperatures below the peak: 0 0.5 0.5 at 43
its highest m there: 0.978

The lowest order after its own relaxation in r²SCAN+U+D4, polymorph S6. A supercell has its own k-mesh, so this energy doesn't compare with the primitive cell's
state         atoms  volume (Å³ an atom)  space group  E (eV)         gap (eV)  moments (μB)
lowest order  72     14.733               P4_222       -122977.23009  3.124     O +0.56,+0.56,+0.56,+0.56,-0.56,-0.56,-0.56,-0.56 Mn -4.28,-4.28,-4.28,-4.28,+4.28,+4.28,+4.28,+4.28



Our DFT code, the lowest of the runs with spin–orbit coupling, polymorph S6. Fully relativistic potentials give this energy a zero of its own
Magnetization: |M| = 0.0000 μB,  M = (+0.0000, -0.0000, -0.0000) μB
E sigma→0 (E₀):  -122880.491290 eV
--- Hubbard shell moments (per corrected site; Tr N in electrons; μ in μ_B) ---
  shell 0 (Mn): Tr N=5.1392  μ_S=(+0.0000, -0.0000, -4.7980)  μ_L=(-0.0000, +0.0000, -0.0001)  μ=(+0.0000, -0.0000, -4.7982)
  shell 1 (Mn): Tr N=5.1392  μ_S=(-0.0000, +0.0000, -4.7981)  μ_L=(+0.0000, -0.0000, -0.0001)  μ=(-0.0000, +0.0000, -4.7982)
  shell 2 (Mn): Tr N=5.1392  μ_S=(-0.0000, -0.0000, -4.7981)  μ_L=(+0.0000, +0.0000, -0.0001)  μ=(-0.0000, -0.0000, -4.7982)
  shell 3 (Mn): Tr N=5.1392  μ_S=(+0.0000, +0.0000, -4.7980)  μ_L=(-0.0000, -0.0000, -0.0001)  μ=(+0.0000, +0.0000, -4.7982)
  shell 4 (Mn): Tr N=5.1392  μ_S=(-0.0000, +0.0000, +4.7980)  μ_L=(+0.0000, -0.0000, +0.0001)  μ=(-0.0000, +0.0000, +4.7982)
  (the other shells' lines are left out)

Our DFT code, high-frequency dielectric tensor by linear response in HSE06, polymorph S6, and the hybrid's share of exact exchange
  2.107    0.000   -0.000
  0.000    2.107   -0.000
 -0.000   -0.000    2.069
3 / trace = 3 / 6.283 = 0.477

On the structure relaxed in r2SCAN+EpsX+D4, polymorph S6 (72 atoms, P4_222, 14.438 Å³ an atom). The gaps are between the points of a coarse k-mesh, and so are upper limits
method and order                E (eV)         gap (eV)  net moment (μB)  moments (μB)
r2SCAN+EpsX+D4, lowest order    -122927.40569  8.93      0.0              O +0.56,+0.56,+0.56,+0.56,-0.56,-0.56,-0.56,-0.56 Mn -4.34,-4.34,-4.34,-4.34,+4.34,+4.34,+4.34,+4.34
r2SCAN+EpsX+D4, parallel spins  -122927.33859  8.525     48.0             O +0.56,+0.56,+0.56,+0.56,+0.56,+0.56,+0.56,+0.56 Mn +4.34,+4.34,+4.34,+4.34,+4.34,+4.34,+4.34,+4.34
HSE06+D4, lowest order          -122761.18544  4.533     0.0              O +0.53,+0.53,+0.53,+0.53,-0.53,-0.53,-0.53,-0.53 Mn -4.27,-4.27,-4.27,-4.27,+4.27,+4.27,+4.27,+4.27

The lowest order's own cell after that relaxation, and its moments over 0.3 μB, polymorph S6
a =  -0.0000   0.0000  -7.9942  (Å; length 7.994)
b =   8.0634  -8.0634   0.0000  (Å; length 11.403)
c =  -8.0633  -8.0633   0.0000  (Å; length 11.403)
element  fractional position   moment (μB)
O        0.0003 0.4639 0.0358  +0.56
O        0.5003 0.4639 0.9637  +0.56
O        0.0003 0.5360 0.9637  +0.56
O        0.5003 0.5360 0.0358  +0.56
Mn       0.2503 0.4999 0.2460  -4.34
Mn       0.2503 0.4999 0.7535  -4.34
Mn       0.7503 0.2537 0.9997  -4.34
Mn       0.7503 0.7461 0.9997  -4.34
O        0.0003 0.9639 0.5358  -0.56
O        0.5003 0.9639 0.4637  -0.56
O        0.0003 0.0360 0.4637  -0.56
O        0.5003 0.0360 0.5358  -0.56
Mn       0.2503 0.9999 0.7460  +4.34
Mn       0.2503 0.9999 0.2535  +4.34
Mn       0.7503 0.7537 0.4997  +4.34
Mn       0.7503 0.2461 0.4997  +4.34

### Limits

An order is the lowest only among the collinear ones that were tried, and on the one state of the open shells that they started from. Any temperature is for classical spins with fitted couplings. For an open f shell that isn't half filled, those leave out the shell's large anisotropy, and the temperature is no prediction.

## Molecular dynamics of MnSnOF6, polymorph S6

Classical molecular dynamics in a learned interatomic potential, by velocity Verlet with stochastic rescaling of the velocities and of the cell, which sample the constant-temperature, constant-pressure ensemble. It asks whether the structure survives heat, where it melts, and how its atoms move. The nuclei are classical, which overstates the heat capacity and the expansion of light or stiffly bound atoms near room temperature, and understates their motion. The potential has no explicit electrons or spins. The runs last tens of picoseconds in small boxes, so surviving them shows that nothing happens quickly, and says nothing of slow decomposition.

### The box

Relaxed again in the learned potential, the cell has 36 atoms, with a = 8.029, b = 8.103 and c = 8.103 Å, α = 90.0°, β = 90.0° and γ = 90.0°. Its volume is 14.644 Å³ per atom, 1.2% more than in r²SCAN+rVV10. This is the smallest cell with its shortest edges, and all directions below refer to it.

| Atom | Element | x | y | z |
| --- | --- | --- | --- | --- |
| 1 | O | 0.5000 | 0.4260 | 0.5000 |
| 2 | O | 0.0000 | 0.5000 | 0.5740 |
| 3 | O | 0.5000 | 0.5740 | 0.5000 |
| 4 | O | 0.0000 | 0.5000 | 0.4260 |
| 5 | F | 0.2772 | 0.5162 | 0.2419 |
| 6 | F | 0.2228 | 0.2419 | 0.5162 |
| 7 | F | 0.2784 | 0.2452 | 0.9964 |
| 8 | F | 0.2216 | 0.9964 | 0.2452 |
| 9 | F | 0.5095 | 0.7894 | 0.7364 |
| 10 | F | 0.9905 | 0.2636 | 0.2106 |
| 11 | F | 0.4905 | 0.2106 | 0.7364 |
| 12 | F | 0.0095 | 0.7364 | 0.2106 |
| 13 | F | 0.7216 | 0.7548 | 0.9964 |
| 14 | F | 0.2216 | 0.0036 | 0.7548 |
| 15 | F | 0.2772 | 0.4838 | 0.7581 |
| 16 | F | 0.7772 | 0.7581 | 0.5162 |
| 17 | F | 0.7216 | 0.2452 | 0.0036 |
| 18 | F | 0.7772 | 0.2419 | 0.4838 |
| 19 | F | 0.7228 | 0.4838 | 0.2419 |
| 20 | F | 0.9905 | 0.7364 | 0.7894 |
| 21 | F | 0.5095 | 0.2106 | 0.2636 |
| 22 | F | 0.7784 | 0.0036 | 0.2452 |
| 23 | F | 0.7784 | 0.9964 | 0.7548 |
| 24 | F | 0.0095 | 0.2636 | 0.7894 |
| 25 | F | 0.2228 | 0.7581 | 0.4838 |
| 26 | F | 0.2784 | 0.7548 | 0.0036 |
| 27 | F | 0.4905 | 0.7894 | 0.2636 |
| 28 | F | 0.7228 | 0.5162 | 0.7581 |
| 29 | Mn | 0.2500 | 0.2532 | 0.2532 |
| 30 | Mn | 0.2500 | 0.7468 | 0.7468 |
| 31 | Mn | 0.7500 | 0.2532 | 0.7468 |
| 32 | Mn | 0.7500 | 0.7468 | 0.2532 |
| 33 | Sn | 0.2500 | 0.2423 | 0.7577 |
| 34 | Sn | 0.7500 | 0.7577 | 0.7577 |
| 35 | Sn | 0.2500 | 0.7577 | 0.2423 |
| 36 | Sn | 0.7500 | 0.2423 | 0.2423 |

It was repeated 2×2×2 times, which gives 288 atoms and a box 16.1 Å wide at its narrowest. The time step was 2 fs, set by the lightest atom.

### Heating until it flows

Three independent runs began at 100 K and were heated at 20 K/ps at zero pressure, with the cell free to change size and shape. The first run's table has every element. Each row is a mean over 2 ps. An element's order is the projection of its 20 strongest Bragg amplitudes on those of the crystal at rest, Re Σ F(hkl) F₀(hkl)* / Σ |F₀(hkl)|². Vibration lowers it gently, and melting takes it to 0. Its move is the mean squared shift, in Å², of its atoms' mean positions since two rows before. The order counts as lost from where its mean over the atoms stays under 0.25, which sliding layers or turning groups can bring about too. The box flows from where every element's move stays over 1.5 Å².

| T (K) | Enthalpy (meV/atom) | V (Å³/atom) | O order | F order | Mn order | Sn order | Mean order | O move | F move | Mn move | Sn move |
| --- | --- | --- | --- | --- | --- | --- | --- | --- | --- | --- | --- |
| 120 | 0.0 | 14.820 | 0.96 | 1.03 | 0.99 | 0.99 | 1.01 | 0.00 | 0.00 | 0.00 | 0.00 |
| 160 | 7.1 | 14.794 | 0.94 | 1.01 | 0.99 | 0.99 | 1.00 | 0.22 | 0.01 | 0.00 | 0.00 |
| 200 | 17.4 | 14.789 | 0.93 | 1.00 | 0.99 | 0.99 | 0.99 | 0.31 | 0.01 | 0.00 | 0.00 |
| 240 | 27.8 | 14.879 | 0.93 | 1.01 | 0.99 | 0.99 | 0.99 | 0.13 | 0.00 | 0.00 | 0.00 |
| 280 | 40.2 | 14.854 | 0.93 | 0.99 | 0.98 | 0.99 | 0.98 | 0.36 | 0.01 | 0.00 | 0.00 |
| 320 | 51.0 | 14.872 | 0.93 | 0.98 | 0.98 | 0.99 | 0.98 | 0.27 | 0.02 | 0.00 | 0.00 |
| 360 | 61.0 | 14.942 | 0.93 | 0.99 | 0.98 | 0.98 | 0.98 | 0.38 | 0.03 | 0.00 | 0.00 |
| 400 | 72.9 | 14.960 | 0.92 | 0.98 | 0.98 | 0.98 | 0.97 | 0.18 | 0.00 | 0.00 | 0.00 |
| 440 | 83.0 | 14.980 | 0.92 | 0.95 | 0.97 | 0.98 | 0.95 | 0.10 | 0.01 | 0.00 | 0.00 |
| 480 | 97.3 | 15.013 | 0.92 | 0.94 | 0.97 | 0.97 | 0.94 | 0.09 | 0.00 | 0.00 | 0.00 |
| 520 | 104.3 | 14.970 | 0.93 | 0.92 | 0.97 | 0.97 | 0.94 | 0.08 | 0.00 | 0.00 | 0.00 |
| 560 | 108.7 | 14.924 | 0.92 | 0.92 | 0.96 | 0.97 | 0.93 | 0.13 | 0.00 | 0.00 | 0.00 |
| 600 | 123.7 | 15.018 | 0.91 | 0.91 | 0.96 | 0.97 | 0.92 | 0.10 | 0.00 | 0.00 | 0.00 |
| 640 | 130.5 | 14.980 | 0.92 | 0.90 | 0.96 | 0.97 | 0.92 | 0.13 | 0.00 | 0.00 | 0.00 |
| 680 | 139.0 | 14.970 | 0.92 | 0.90 | 0.96 | 0.97 | 0.92 | 0.09 | 0.00 | 0.00 | 0.00 |
| 720 | 153.4 | 15.112 | 0.92 | 0.87 | 0.96 | 0.97 | 0.90 | 0.12 | 0.00 | 0.00 | 0.00 |
| 760 | 168.8 | 15.033 | 0.91 | 0.86 | 0.95 | 0.96 | 0.89 | 0.09 | 0.00 | 0.00 | 0.00 |
| 800 | 175.2 | 15.071 | 0.90 | 0.85 | 0.95 | 0.96 | 0.88 | 0.12 | 0.01 | 0.00 | 0.00 |
| 840 | 183.7 | 14.946 | 0.91 | 0.83 | 0.95 | 0.96 | 0.87 | 0.13 | 0.00 | 0.00 | 0.00 |
| 880 | 198.0 | 15.099 | 0.90 | 0.83 | 0.95 | 0.96 | 0.86 | 0.08 | 0.01 | 0.00 | 0.00 |
| 920 | 207.3 | 15.124 | 0.90 | 0.84 | 0.94 | 0.96 | 0.87 | 0.09 | 0.01 | 0.00 | 0.00 |
| 960 | 214.1 | 15.100 | 0.90 | 0.82 | 0.94 | 0.96 | 0.86 | 0.08 | 0.01 | 0.00 | 0.00 |
| 1000 | 228.8 | 15.189 | 0.89 | 0.79 | 0.94 | 0.95 | 0.84 | 0.06 | 0.01 | 0.00 | 0.00 |
| 1040 | 238.3 | 15.113 | 0.89 | 0.79 | 0.94 | 0.95 | 0.83 | 0.08 | 0.01 | 0.00 | 0.00 |
| 1080 | 258.1 | 15.178 | 0.89 | 0.75 | 0.93 | 0.94 | 0.81 | 0.07 | 0.01 | 0.00 | 0.00 |
| 1120 | 264.3 | 15.199 | 0.88 | 0.74 | 0.93 | 0.94 | 0.80 | 0.10 | 0.01 | 0.00 | 0.00 |
| 1160 | 272.2 | 15.219 | 0.88 | 0.74 | 0.92 | 0.94 | 0.80 | 0.07 | 0.01 | 0.00 | 0.00 |
| 1200 | 283.8 | 15.198 | 0.88 | 0.74 | 0.92 | 0.94 | 0.80 | 0.08 | 0.01 | 0.00 | 0.00 |
| 1240 | 296.6 | 15.300 | 0.87 | 0.73 | 0.91 | 0.94 | 0.78 | 0.08 | 0.01 | 0.01 | 0.00 |
| 1280 | 302.4 | 15.221 | 0.87 | 0.72 | 0.91 | 0.93 | 0.78 | 0.08 | 0.01 | 0.00 | 0.00 |
| 1320 | 319.8 | 15.275 | 0.85 | 0.69 | 0.90 | 0.92 | 0.76 | 0.09 | 0.03 | 0.01 | 0.00 |
| 1360 | 317.9 | 15.324 | 0.85 | 0.70 | 0.90 | 0.92 | 0.76 | 0.08 | 0.12 | 0.00 | 0.00 |
| 1400 | 333.2 | 15.214 | 0.85 | 0.67 | 0.90 | 0.92 | 0.74 | 0.08 | 0.05 | 0.00 | 0.00 |
| 1440 | 340.0 | 15.246 | 0.85 | 0.66 | 0.89 | 0.92 | 0.73 | 0.11 | 0.02 | 0.01 | 0.01 |
| 1480 | 369.3 | 15.439 | 0.81 | 0.60 | 0.85 | 0.90 | 0.69 | 0.10 | 0.03 | 0.02 | 0.01 |
| 1520 | 375.2 | 15.459 | 0.83 | 0.62 | 0.86 | 0.91 | 0.70 | 0.13 | 0.02 | 0.01 | 0.01 |
| 1560 | 378.8 | 15.466 | 0.83 | 0.61 | 0.87 | 0.90 | 0.70 | 0.09 | 0.03 | 0.02 | 0.01 |
| 1600 | 388.5 | 15.475 | 0.82 | 0.63 | 0.87 | 0.90 | 0.71 | 0.09 | 0.02 | 0.01 | 0.01 |
| 1640 | 426.0 | 15.599 | 0.78 | 0.52 | 0.81 | 0.84 | 0.61 | 0.21 | 0.12 | 0.05 | 0.05 |
| 1680 | 478.8 | 16.034 | 0.33 | 0.25 | 0.51 | 0.59 | 0.33 | 4.36 | 1.41 | 0.66 | 0.53 |
| 1720 | 510.5 | 17.175 | 0.07 | 0.05 | 0.17 | 0.29 | 0.09 | 13.61 | 4.65 | 3.94 | 1.63 |
| 1760 | 544.3 | 18.332 | 0.04 | 0.00 | 0.07 | 0.10 | 0.02 | 26.40 | 9.78 | 7.78 | 5.13 |
| 1800 | 560.9 | 19.849 | 0.00 | 0.01 | 0.00 | 0.03 | 0.01 | 31.50 | 11.06 | 10.57 | 6.93 |
| 1840 | 596.3 | 21.242 | 0.01 | -0.01 | -0.01 | -0.01 | -0.01 | 52.00 | 12.15 | 11.73 | 7.37 |
| 1880 | 627.6 | 21.619 | 0.00 | 0.01 | -0.01 | 0.00 | 0.00 | 53.77 | 14.19 | 14.84 | 8.00 |
| 1920 | 638.9 | 22.852 | -0.02 | 0.01 | -0.01 | -0.03 | 0.00 | 55.51 | 20.10 | 17.80 | 14.43 |

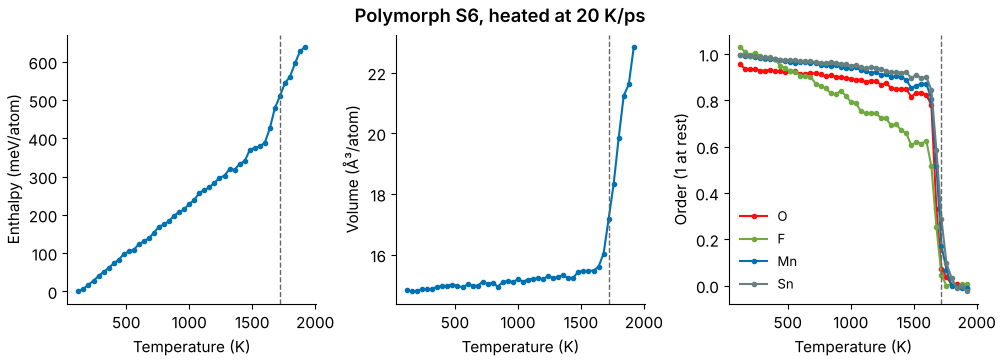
The enthalpy (from the first point), volume and each element's order as polymorph S6 is heated at 20 K/ps in the learned potential. The dashed line, at 1720 K, is where the order's mean over the atoms falls under 0.25 for good.

Heated at 20 K/ps, the crystal lost its order at about 1720 K and flowed from there. A perfect crystal with no surface superheats at this rate, so it would melt below where it flowed.

Another run, with the order's mean over the atoms, and the least move among the elements:

| T (K) | Enthalpy (meV/atom) | V (Å³/atom) | Mean order | Move |
| --- | --- | --- | --- | --- |
| 120 | 0.0 | 14.747 | 1.00 | 0.00 |
| 160 | 9.5 | 14.751 | 0.99 | 0.00 |
| 200 | 19.1 | 14.787 | 0.99 | 0.00 |
| 240 | 30.1 | 14.867 | 1.00 | 0.00 |
| 280 | 39.8 | 14.939 | 1.00 | 0.00 |
| 320 | 52.4 | 14.916 | 0.99 | 0.00 |
| 360 | 61.4 | 14.954 | 0.98 | 0.00 |
| 400 | 71.4 | 14.930 | 0.97 | 0.00 |
| 440 | 85.4 | 14.985 | 0.96 | 0.00 |
| 480 | 92.1 | 14.965 | 0.96 | 0.00 |
| 520 | 106.8 | 15.013 | 0.94 | 0.00 |
| 560 | 114.8 | 14.923 | 0.92 | 0.00 |
| 600 | 123.1 | 15.075 | 0.92 | 0.00 |
| 640 | 132.0 | 15.019 | 0.92 | 0.00 |
| 680 | 143.0 | 15.023 | 0.91 | 0.00 |
| 720 | 146.8 | 15.082 | 0.91 | 0.00 |
| 760 | 159.9 | 15.076 | 0.90 | 0.00 |
| 800 | 173.6 | 15.063 | 0.89 | 0.00 |
| 840 | 185.1 | 15.027 | 0.88 | 0.00 |
| 880 | 195.1 | 15.038 | 0.87 | 0.00 |
| 920 | 203.9 | 15.074 | 0.87 | 0.00 |
| 960 | 215.0 | 15.072 | 0.86 | 0.00 |
| 1000 | 238.5 | 15.152 | 0.83 | 0.00 |
| 1040 | 228.3 | 15.065 | 0.84 | 0.00 |
| 1080 | 250.1 | 15.146 | 0.82 | 0.00 |
| 1120 | 260.3 | 15.247 | 0.81 | 0.00 |
| 1160 | 283.0 | 15.191 | 0.79 | 0.00 |
| 1200 | 287.4 | 15.246 | 0.79 | 0.00 |
| 1240 | 296.0 | 15.338 | 0.79 | 0.00 |
| 1280 | 317.1 | 15.326 | 0.76 | 0.01 |
| 1320 | 325.5 | 15.294 | 0.77 | 0.00 |
| 1360 | 330.5 | 15.348 | 0.73 | 0.01 |
| 1400 | 354.3 | 15.521 | 0.72 | 0.01 |
| 1440 | 362.1 | 15.411 | 0.71 | 0.01 |
| 1480 | 363.2 | 15.203 | 0.72 | 0.01 |
| 1520 | 390.5 | 15.593 | 0.67 | 0.02 |
| 1560 | 398.3 | 15.661 | 0.62 | 0.03 |
| 1600 | 381.4 | 15.778 | 0.65 | 0.03 |
| 1640 | 421.5 | 15.967 | 0.47 | 0.33 |
| 1680 | 457.7 | 16.175 | 0.31 | 0.68 |
| 1720 | 484.6 | 17.343 | 0.13 | 1.29 |
| 1760 | 533.1 | 19.051 | 0.07 | 2.84 |
| 1800 | 557.7 | 19.597 | 0.01 | 7.58 |
| 1840 | 584.5 | 19.478 | 0.01 | 11.56 |
| 1880 | 602.4 | 20.318 | 0.00 | 7.68 |
| 1920 | 617.5 | 21.745 | 0.00 | 13.87 |

Another run, with the order's mean over the atoms, and the least move among the elements:

| T (K) | Enthalpy (meV/atom) | V (Å³/atom) | Mean order | Move |
| --- | --- | --- | --- | --- |
| 120 | 0.0 | 14.781 | 1.01 | 0.00 |
| 160 | 9.2 | 14.851 | 1.01 | 0.00 |
| 200 | 19.5 | 14.883 | 1.01 | 0.00 |
| 240 | 26.5 | 14.852 | 1.00 | 0.00 |
| 280 | 39.8 | 14.920 | 1.00 | 0.00 |
| 320 | 51.5 | 14.968 | 0.99 | 0.00 |
| 360 | 63.1 | 14.985 | 0.98 | 0.00 |
| 400 | 70.4 | 14.976 | 0.97 | 0.00 |
| 440 | 80.5 | 15.067 | 0.96 | 0.00 |
| 480 | 93.3 | 14.944 | 0.95 | 0.00 |
| 520 | 98.8 | 15.007 | 0.95 | 0.00 |
| 560 | 117.6 | 15.057 | 0.92 | 0.00 |
| 600 | 129.7 | 14.981 | 0.91 | 0.00 |
| 640 | 125.2 | 14.973 | 0.92 | 0.00 |
| 680 | 138.4 | 14.978 | 0.91 | 0.00 |
| 720 | 154.5 | 15.023 | 0.91 | 0.00 |
| 760 | 165.2 | 14.948 | 0.89 | 0.00 |
| 800 | 174.2 | 15.105 | 0.89 | 0.00 |
| 840 | 181.5 | 15.124 | 0.88 | 0.00 |
| 880 | 197.7 | 15.131 | 0.87 | 0.00 |
| 920 | 206.0 | 15.027 | 0.85 | 0.00 |
| 960 | 218.5 | 15.169 | 0.86 | 0.00 |
| 1000 | 220.7 | 15.128 | 0.84 | 0.00 |
| 1040 | 235.2 | 15.155 | 0.83 | 0.00 |
| 1080 | 250.8 | 15.354 | 0.82 | 0.00 |
| 1120 | 262.7 | 15.235 | 0.82 | 0.00 |
| 1160 | 275.9 | 15.240 | 0.81 | 0.00 |
| 1200 | 285.2 | 15.298 | 0.81 | 0.00 |
| 1240 | 301.6 | 15.191 | 0.78 | 0.00 |
| 1280 | 306.7 | 15.304 | 0.78 | 0.00 |
| 1320 | 299.2 | 15.348 | 0.79 | 0.00 |
| 1360 | 324.1 | 15.154 | 0.76 | 0.00 |
| 1400 | 324.5 | 15.319 | 0.75 | 0.00 |
| 1440 | 342.2 | 15.374 | 0.75 | 0.00 |
| 1480 | 350.4 | 15.416 | 0.72 | 0.01 |
| 1520 | 389.2 | 15.417 | 0.68 | 0.01 |
| 1560 | 396.3 | 15.599 | 0.69 | 0.01 |
| 1600 | 398.5 | 15.469 | 0.70 | 0.01 |
| 1640 | 411.4 | 15.539 | 0.67 | 0.01 |
| 1680 | 432.1 | 15.574 | 0.65 | 0.01 |
| 1720 | 447.9 | 15.751 | 0.58 | 0.06 |
| 1760 | 465.5 | 16.218 | 0.44 | 0.27 |
| 1800 | 525.7 | 16.743 | 0.18 | 1.03 |
| 1840 | 562.5 | 17.475 | 0.03 | 3.80 |
| 1880 | 569.3 | 18.585 | 0.01 | 7.82 |
| 1920 | 632.8 | 19.989 | 0.00 | 11.80 |
| 1960 | 662.3 | 21.666 | 0.00 | 18.77 |
| 2000 | 643.1 | 22.876 | 0.00 | 19.95 |

Read in the same way, the runs give:

| Run | Order lost (K) | Flows (K) |
| --- | --- | --- |
| 1 | 1720 | 1720 |
| 2 | 1720 | 1760 |
| 3 | 1800 | 1840 |

Over 3 independent heating runs the order was lost at 1747 ± 27 K. That error is the runs' scatter, and leaves out the potential's own. It is the standard error of the mean, or half the step between rows if that is larger.

### The crystal beside its own melt

A second copy of the box was melted, and cooled to 1240 K. That melt and the crystal were each followed there for 8 ps at zero pressure. The enthalpy is from the crystal at rest. Errors are from five blocks, and are doubled, since blocks so short are correlated.

|  | Enthalpy (meV/atom) | V (Å³/atom) |
| --- | --- | --- |
| Crystal | 323.7 ± 5.4 | 15.271 ± 0.068 |
| Melt | 424.0 ± 8.8 | 18.807 ± 0.193 |

So the heat of melting at that temperature is 424.0 − 323.7 = 100 ± 10 meV per atom, and the volume changes by 18.807/15.271 − 1 = 23%. A melt that is thick at that temperature may not have had time to settle, which those errors leave out.

A surface takes away the barrier to melting, so such a melt was stacked on a slab of the crystal 33.4 Å thick, cut across the b axis where that leaves the least dipole. That gave 864 atoms, 54.8 Å long, with two interfaces of 264 Å². Copies settled for 4 ps at each temperature and then ran for 40 ps at zero pressure. Melting takes up heat and freezing gives it out, so the enthalpy shows which side grows. The table has it in meV per atom, from the mean of each run's first three values.

| Time (ps) | 990 K | 1110 K | 1230 K | 1360 K | 1480 K | 1600 K |
| --- | --- | --- | --- | --- | --- | --- |
| 1 | 0.4 | 1.5 | 9.5 | -0.4 | 1.0 | 0.0 |
| 3 | -2.3 | 2.4 | -2.5 | 1.1 | -5.4 | -9.4 |
| 5 | 1.8 | -3.9 | -7.0 | -0.7 | 4.3 | 9.4 |
| 7 | -2.9 | 0.1 | 4.4 | 6.1 | -0.8 | 9.3 |
| 9 | -5.4 | -4.1 | -5.9 | -3.1 | 8.2 | 10.1 |
| 11 | -8.4 | -2.2 | -2.6 | -11.8 | 20.7 | 7.9 |
| 13 | -9.7 | -0.4 | -5.4 | -0.1 | 37.2 | 10.6 |
| 15 | -5.6 | -3.7 | -5.0 | 3.4 | 36.7 | 9.9 |
| 17 | -6.3 | -3.3 | -8.4 | 1.6 | 42.7 | 12.2 |
| 19 | -8.1 | 2.3 | -5.8 | 1.3 | 39.6 | 27.7 |
| 21 | -11.1 | 0.8 | -8.9 | 7.6 | 41.4 | 32.7 |
| 23 | -10.4 | 0.3 | -12.8 | 8.5 | 42.5 | 20.1 |
| 25 | -8.9 | 1.8 | -12.6 | 2.4 | 56.1 | 23.3 |
| 27 | -7.3 | -3.9 | -8.2 | -2.5 | 51.1 | 38.4 |
| 29 | -9.3 | -3.3 | -19.6 | 6.9 | 44.9 | 36.4 |
| 31 | -7.4 | -2.3 | -10.8 | 9.8 | 53.2 | 34.8 |
| 33 | -9.9 | -10.2 | -21.7 | 10.9 | 53.8 | 30.9 |
| 35 | -11.0 | -5.8 | -22.7 | 11.9 | 56.9 | 24.9 |
| 37 | -4.3 | -3.6 | -17.8 | 15.4 | 59.0 | 23.2 |
| 39 | -7.9 | 1.9 | -16.4 | 6.7 | 53.6 | 21.1 |

The mean of the last three values, over the heat of melting of 100 meV per atom, is the run's rise, which is about the share of the box that melted between those times. It misses what melted sooner, so it can be small in a hot run whose slab has gone. Its error is from the scatter between successive values, taken 1.6 times since they are correlated. The table also gives the share of each element's atoms in the slab that ended within 1.5 Å of where they began, and the share of the melt's atoms within 0.7 Å of the crystal's lattice, carried on beyond its faces, at the start and at the end. A run melts if its rise is over 6% and over twice its error. If instead no element kept 30% of its places, its slab counts as gone, by melting while it settled, provided that a colder run melted. Otherwise it has only left its places, as sliding would do too. It grows if half the melt ends on the lattice, or if the enthalpy fell by 6% and the share on the lattice rose by 10 points, since a cold melt also gives out heat by relaxing.

| T (K) | Rise (%) | O kept (%) | F kept (%) | Mn kept (%) | Sn kept (%) | Melt on the lattice (%) | Verdict |
| --- | --- | --- | --- | --- | --- | --- | --- |
| 990 | -8 ± 3 | 50 | 80 | 83 | 83 | 3 to 5 | steady |
| 1110 | -2 ± 4 | 47 | 74 | 80 | 81 | 6 to 6 | steady |
| 1230 | -19 ± 6 | 31 | 74 | 88 | 84 | 5 to 5 | steady |
| 1360 | 11 ± 5 | 0 | 22 | 38 | 38 | 3 to 8 | melts |
| 1480 | 56 ± 6 | 0 | 1 | 0 | 0 | 4 to 3 | melts |
| 1600 | 23 ± 7 | 0 | 0 | 0 | 2 | 5 to 3 | melts |

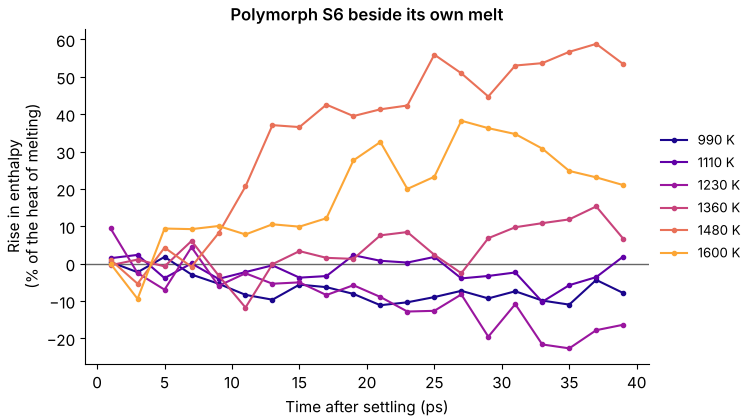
The enthalpy of a box of polymorph S6 and its melt against time, at 6 temperatures, from each run's start and as a share of the heat of melting. A rising line is melting, and a falling one is growth or a relaxing melt. A level line is a slab that neither melts nor grows, or one that has already gone.

Beside its own melt it melted from 1360 K, and at 1230 K did not clearly melt in 40 ps. It was never seen to grow, so the melting point may be well below 1360 K, and below runs in which the slab stood. A complex crystal grows far more slowly than it melts, and a slab this thin can melt a little below the bulk. This is melting to a liquid of the same composition, and a real sample may first split into other compounds, which takes longer than any of these runs.

### Runs at fixed temperatures

Independent runs began from the crystal at rest. Each settled for 10 ps and was measured for 20 ps at zero pressure, and then ran for 20 ps in its mean cell with a weak thermostat, so that the vibrations are undisturbed. The temperatures were chosen from the runs above. The enthalpy is measured from the crystal at rest, and errors are from five blocks.

| T set (K) | T found (K) | Enthalpy (meV/atom) | V (Å³/atom) | a (Å) | b (Å) | c (Å) | α (°) | β (°) | γ (°) |
| --- | --- | --- | --- | --- | --- | --- | --- | --- | --- |
| 300 | 299 | 77.8 ± 1.1 | 14.950 ± 0.009 | 8.127 ± 0.002 | 8.142 ± 0.004 | 8.134 ± 0.002 | 90.27 ± 0.09 | 90.42 ± 0.20 | 89.78 ± 0.17 |
| 550 | 554 | 143.8 ± 1.2 | 15.002 ± 0.012 | 8.142 ± 0.005 | 8.153 ± 0.010 | 8.137 ± 0.007 | 89.80 ± 0.12 | 89.92 ± 0.24 | 90.03 ± 0.21 |
| 775 | 774 | 200.8 ± 1.8 | 15.046 ± 0.020 | 8.139 ± 0.006 | 8.156 ± 0.006 | 8.164 ± 0.008 | 90.78 ± 0.28 | 89.82 ± 0.18 | 89.83 ± 0.32 |
| 1000 | 979 | 254.4 ± 1.1 | 15.104 ± 0.014 | 8.147 ± 0.008 | 8.175 ± 0.012 | 8.166 ± 0.009 | 89.85 ± 0.17 | 90.06 ± 0.25 | 90.05 ± 0.18 |
| 1250 | 1234 | 324.3 ± 2.3 | 15.274 ± 0.019 | 8.174 ± 0.007 | 8.225 ± 0.007 | 8.181 ± 0.007 | 89.78 ± 0.15 | 90.52 ± 0.16 | 89.96 ± 0.24 |

A run that is still changing shows a drift. These are successive tenths of each measured stretch, as the enthalpy in meV per atom and V in Å³ per atom.

| Tenth | 300 K | 550 K | 775 K | 1000 K | 1250 K |
| --- | --- | --- | --- | --- | --- |
| 1 | 79.5, 14.974 | 145.9, 15.082 | 201.4, 15.082 | 260.1, 15.130 | 342.4, 15.382 |
| 2 | 78.9, 14.976 | 142.0, 15.008 | 202.2, 15.056 | 255.3, 15.070 | 317.1, 15.274 |
| 3 | 77.0, 14.912 | 145.4, 14.952 | 203.1, 15.043 | 248.4, 14.996 | 315.5, 15.233 |
| 4 | 81.2, 14.953 | 146.6, 14.998 | 200.5, 15.132 | 262.8, 15.299 | 318.4, 15.201 |
| 5 | 79.2, 14.942 | 143.5, 14.978 | 208.3, 14.949 | 251.6, 15.146 | 321.7, 15.241 |
| 6 | 77.1, 14.967 | 134.9, 15.000 | 200.6, 15.002 | 250.5, 14.998 | 323.4, 15.275 |
| 7 | 72.0, 14.919 | 145.9, 15.042 | 199.9, 15.019 | 250.9, 15.060 | 335.2, 15.322 |
| 8 | 74.8, 14.936 | 143.7, 14.934 | 203.7, 15.038 | 258.7, 15.099 | 311.7, 15.276 |
| 9 | 80.2, 14.959 | 146.1, 14.988 | 195.5, 15.074 | 255.1, 15.110 | 323.7, 15.309 |
| 10 | 77.6, 14.956 | 144.1, 15.033 | 192.4, 15.062 | 251.0, 15.129 | 334.0, 15.229 |

Straight lines were put through the runs at 300, 550, 775, 1000 and 1250 K. They take the two coldest runs, and further ones for as long as the framework stands, no element diffuses and the relaxed frame stays within 3 meV per atom of the coldest's (below). A line's slope is Σ (T − T̄) y / Σ (T − T̄)², where T is the temperature found and Σ (T − T̄)² = 527470 K². With y = ln V, the volume's expansion is 11.469/527470 = 22 ± 4 × 10⁻⁶/K. The same for a, b and c gives 5 ± 1, 10 ± 3 and 7 ± 1 × 10⁻⁶/K. With y the enthalpy in meV, the heat capacity is 138772/527470 = 0.2631 meV/K per atom, or 3.05 ± 0.03 k. The errors are from the blocks' errors, or from the points' scatter about the line where that is larger. These are means over that range with classical nuclei, and a classical harmonic crystal has exactly 3 k.

### Whether it survives

The last frame of each run was relaxed at 0 K, cell and all. A crystal that only vibrated returns to its starting energy, one that gathered defects ends above it, and an end below it is a lower structure or distortion that this box can hold. The framework counts as standing if the order's mean over the atoms is over 0.2 and some element's is over 0.3.

| T (K) | O order | F order | Mn order | Sn order | Mean order | Relaxed energy (meV/atom) | Relaxed V (Å³/atom) | Atoms off their sites |
| --- | --- | --- | --- | --- | --- | --- | --- | --- |
| 300 | 0.94 | 1.01 | 0.98 | 0.99 | 1.00 | -0.2 | 14.817 | 28 O |
| 550 | 0.92 | 0.93 | 0.97 | 0.98 | 0.94 | 0.3 | 14.844 | 22 O |
| 775 | 0.91 | 0.87 | 0.96 | 0.96 | 0.89 | -0.2 | 14.815 | 24 O |
| 1000 | 0.89 | 0.79 | 0.94 | 0.95 | 0.84 | 0.2 | 14.819 | 20 O |
| 1250 | 0.81 | 0.71 | 0.91 | 0.93 | 0.77 | 0.3 | 14.838 | 20 O |

The framework stood for 50 ps at 300, 550, 775, 1000 and 1250 K. That from 1250 K ended level with the starting structure, with 20 atoms more than 0.7 Å from any starting site of their element, and 300, 550, 775 and 1000 K gave such a state too. Most O atoms were at some time over 1 Å from their first site at 300, 550, 775, 1000 and 1250 K, though no D was resolved. Wide swings, groups that turn or tilt, and a few hops can each do that. No element's own diffusion was resolved while the framework stood.

### Thermal motion

The atoms' paths were followed over the last 40 ps of each run.

The mean squared displacement of O, in Å²:

| Time (ps) | 300 K | 550 K | 775 K | 1000 K | 1250 K |
| --- | --- | --- | --- | --- | --- |
| 0.05 | 0.082 | 0.152 | 0.209 | 0.269 | 0.333 |
| 0.10 | 0.215 | 0.398 | 0.538 | 0.686 | 0.846 |
| 0.15 | 0.306 | 0.563 | 0.746 | 0.941 | 1.146 |
| 0.25 | 0.441 | 0.758 | 0.943 | 1.125 | 1.312 |
| 0.45 | 0.654 | 0.942 | 1.051 | 1.150 | 1.280 |
| 0.75 | 0.760 | 0.918 | 0.988 | 1.090 | 1.238 |
| 1.35 | 0.810 | 0.917 | 1.001 | 1.129 | 1.313 |
| 2.30 | 0.843 | 0.900 | 1.013 | 1.129 | 1.316 |
| 4.00 | 0.847 | 0.912 | 0.991 | 1.110 | 1.361 |
| 6.00 | 0.832 | 0.896 | 0.995 | 1.058 | 1.452 |
| 8.00 | 0.809 | 0.922 | 0.958 | 1.069 | 1.489 |
| 10.00 | 0.828 | 0.901 | 0.990 | 1.076 | 1.486 |
| 12.00 | 0.823 | 0.888 | 0.990 | 1.088 | 1.722 |
| 14.00 | 0.788 | 0.884 | 0.992 | 1.084 | 1.818 |
| 16.00 | 0.853 | 0.918 | 0.990 | 1.125 | 1.851 |

The mean squared displacement of F, in Å²:

| Time (ps) | 300 K | 550 K | 775 K | 1000 K | 1250 K |
| --- | --- | --- | --- | --- | --- |
| 0.05 | 0.054 | 0.101 | 0.139 | 0.179 | 0.227 |
| 0.10 | 0.111 | 0.206 | 0.279 | 0.356 | 0.451 |
| 0.15 | 0.132 | 0.245 | 0.333 | 0.429 | 0.548 |
| 0.25 | 0.154 | 0.266 | 0.362 | 0.467 | 0.603 |
| 0.45 | 0.142 | 0.219 | 0.294 | 0.390 | 0.511 |
| 0.75 | 0.123 | 0.211 | 0.283 | 0.372 | 0.482 |
| 1.35 | 0.142 | 0.223 | 0.302 | 0.407 | 0.532 |
| 2.30 | 0.141 | 0.221 | 0.293 | 0.394 | 0.526 |
| 4.00 | 0.138 | 0.221 | 0.303 | 0.398 | 0.500 |
| 6.00 | 0.136 | 0.216 | 0.289 | 0.389 | 0.496 |
| 8.00 | 0.132 | 0.215 | 0.292 | 0.379 | 0.488 |
| 10.00 | 0.130 | 0.212 | 0.293 | 0.364 | 0.490 |
| 12.00 | 0.136 | 0.213 | 0.296 | 0.379 | 0.492 |
| 14.00 | 0.132 | 0.216 | 0.300 | 0.378 | 0.496 |
| 16.00 | 0.130 | 0.216 | 0.283 | 0.395 | 0.484 |

The mean squared displacement of Mn, in Å²:

| Time (ps) | 300 K | 550 K | 775 K | 1000 K | 1250 K |
| --- | --- | --- | --- | --- | --- |
| 0.05 | 0.025 | 0.048 | 0.066 | 0.084 | 0.110 |
| 0.10 | 0.043 | 0.086 | 0.126 | 0.170 | 0.236 |
| 0.15 | 0.039 | 0.078 | 0.122 | 0.176 | 0.260 |
| 0.25 | 0.069 | 0.118 | 0.172 | 0.231 | 0.306 |
| 0.45 | 0.066 | 0.106 | 0.154 | 0.217 | 0.297 |
| 0.75 | 0.044 | 0.080 | 0.118 | 0.169 | 0.238 |
| 1.35 | 0.061 | 0.100 | 0.149 | 0.221 | 0.299 |
| 2.30 | 0.057 | 0.091 | 0.136 | 0.202 | 0.290 |
| 4.00 | 0.056 | 0.096 | 0.142 | 0.202 | 0.279 |
| 6.00 | 0.054 | 0.093 | 0.134 | 0.196 | 0.264 |
| 8.00 | 0.048 | 0.081 | 0.130 | 0.184 | 0.269 |
| 10.00 | 0.047 | 0.088 | 0.124 | 0.162 | 0.260 |
| 12.00 | 0.053 | 0.093 | 0.131 | 0.192 | 0.264 |
| 14.00 | 0.049 | 0.089 | 0.127 | 0.201 | 0.258 |
| 16.00 | 0.048 | 0.077 | 0.123 | 0.185 | 0.278 |

The mean squared displacement of Sn, in Å²:

| Time (ps) | 300 K | 550 K | 775 K | 1000 K | 1250 K |
| --- | --- | --- | --- | --- | --- |
| 0.05 | 0.011 | 0.019 | 0.027 | 0.037 | 0.046 |
| 0.10 | 0.026 | 0.047 | 0.067 | 0.091 | 0.115 |
| 0.15 | 0.040 | 0.072 | 0.106 | 0.146 | 0.187 |
| 0.25 | 0.056 | 0.095 | 0.144 | 0.203 | 0.271 |
| 0.45 | 0.054 | 0.080 | 0.119 | 0.175 | 0.240 |
| 0.75 | 0.036 | 0.064 | 0.095 | 0.137 | 0.182 |
| 1.35 | 0.053 | 0.080 | 0.120 | 0.181 | 0.239 |
| 2.30 | 0.050 | 0.074 | 0.108 | 0.164 | 0.230 |
| 4.00 | 0.050 | 0.078 | 0.114 | 0.167 | 0.213 |
| 6.00 | 0.046 | 0.072 | 0.105 | 0.157 | 0.207 |
| 8.00 | 0.040 | 0.067 | 0.105 | 0.147 | 0.204 |
| 10.00 | 0.042 | 0.068 | 0.100 | 0.132 | 0.197 |
| 12.00 | 0.046 | 0.070 | 0.103 | 0.151 | 0.200 |
| 14.00 | 0.043 | 0.070 | 0.107 | 0.149 | 0.202 |
| 16.00 | 0.041 | 0.059 | 0.095 | 0.158 | 0.199 |

U is the variance of an atom's position along one direction, for the atoms that kept to one site, with their mean position over each picosecond within 1 Å of it, and B = 8π²U is the thermal factor that diffraction would measure. Their errors are from the scatter among copies of one site, and from how far the run was off its temperature, and are doubled, since the copies don't move independently. The counts and the furthest move compare an atom's mean position in the last picosecond with that in the first, so they leave out vibration and fast turning. D is a sixth of the slope of the mean squared displacement, between a tenth and four tenths of the run. It is resolved if it's over three times its error, from resampling the atoms, and ten atoms went beyond 2 Å, or if it's over twice its error and five went beyond 6 Å. The element then diffuses if two went beyond 6 Å, and otherwise D is an upper limit. Short of that, it changes place if any atom went beyond 2 Å, and strays if over a quarter of its atoms didn't keep to one site. Otherwise it vibrates, off its site if half its atoms ended over 0.5 Å from any.

| T (K) | Element | Atoms | Kept one site | Median from a site (Å) | U (Å²) | B (Å²) | Over 2 Å | Over 6 Å | Furthest (Å) | D (cm²/s) | Verdict |
| --- | --- | --- | --- | --- | --- | --- | --- | --- | --- | --- | --- |
| 300 | O | 32 | 0 | 0.64 | none | none | 0 | 0 | 1.1 | not resolved | strays |
| 300 | F | 192 | 192 | 0.27 | 0.0219 ± 0.0002 | 1.73 ± 0.02 | 0 | 0 | 0.2 | not resolved | vibrates |
| 300 | Mn | 32 | 32 | 0.02 | 0.0084 ± 0.0002 | 0.66 ± 0.02 | 0 | 0 | 0.1 | not resolved | vibrates |
| 300 | Sn | 32 | 32 | 0.02 | 0.0070 ± 0.0002 | 0.55 ± 0.02 | 0 | 0 | 0.1 | not resolved | vibrates |
| 550 | O | 32 | 0 | 0.58 | none | none | 0 | 0 | 0.8 | not resolved | strays |
| 550 | F | 192 | 192 | 0.26 | 0.0357 ± 0.0006 | 2.82 ± 0.05 | 0 | 0 | 0.2 | not resolved | vibrates |
| 550 | Mn | 32 | 32 | 0.03 | 0.0146 ± 0.0004 | 1.15 ± 0.03 | 0 | 0 | 0.1 | not resolved | vibrates |
| 550 | Sn | 32 | 32 | 0.03 | 0.0115 ± 0.0003 | 0.91 ± 0.03 | 0 | 0 | 0.1 | not resolved | vibrates |
| 775 | O | 32 | 0 | 0.56 | none | none | 0 | 0 | 0.7 | not resolved | strays |
| 775 | F | 192 | 192 | 0.27 | 0.0482 ± 0.0004 | 3.80 ± 0.03 | 0 | 0 | 0.2 | not resolved | vibrates |
| 775 | Mn | 32 | 32 | 0.04 | 0.0217 ± 0.0004 | 1.72 ± 0.03 | 0 | 0 | 0.1 | not resolved | vibrates |
| 775 | Sn | 32 | 32 | 0.03 | 0.0171 ± 0.0004 | 1.35 ± 0.03 | 0 | 0 | 0.1 | not resolved | vibrates |
| 1000 | O | 32 | 0 | 0.50 | none | none | 0 | 0 | 0.6 | not resolved | strays |
| 1000 | F | 192 | 192 | 0.24 | 0.0628 ± 0.0027 | 4.96 ± 0.21 | 0 | 0 | 0.2 | not resolved | vibrates |
| 1000 | Mn | 32 | 32 | 0.05 | 0.0306 ± 0.0014 | 2.42 ± 0.11 | 0 | 0 | 0.1 | not resolved | vibrates |
| 1000 | Sn | 32 | 32 | 0.04 | 0.0245 ± 0.0011 | 1.93 ± 0.09 | 0 | 0 | 0.1 | not resolved | vibrates |
| 1250 | O | 32 | 0 | 0.59 | none | none | 2 | 0 | 4.2 | not resolved | changes place |
| 1250 | F | 192 | 192 | 0.29 | 0.0817 ± 0.0022 | 6.45 ± 0.17 | 0 | 0 | 0.4 | not resolved | vibrates |
| 1250 | Mn | 32 | 32 | 0.08 | 0.0431 ± 0.0014 | 3.40 ± 0.11 | 0 | 0 | 0.2 | not resolved | vibrates |
| 1250 | Sn | 32 | 32 | 0.06 | 0.0330 ± 0.0010 | 2.61 ± 0.08 | 0 | 0 | 0.2 | not resolved | vibrates |

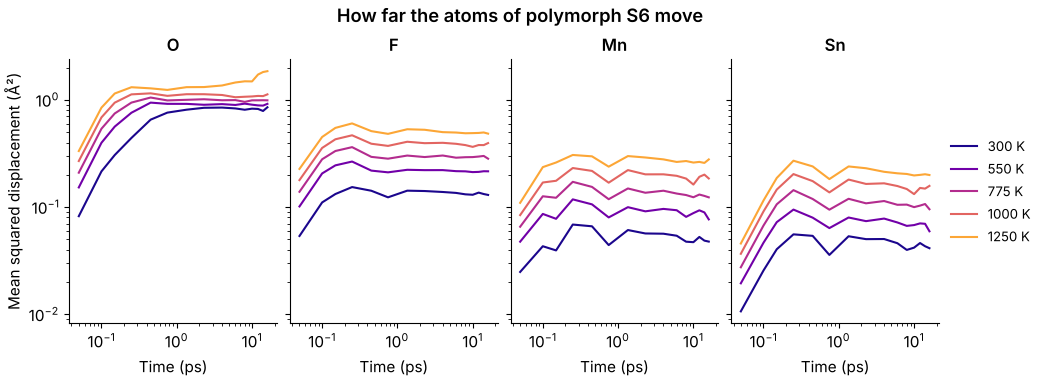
Each element's mean squared displacement against time in polymorph S6, with no defects put in. A level line is bounded motion, such as vibration or a group's turning, and one that keeps rising is hopping, diffusion or the sliding of layers or chains.

### Radial distributions

g(r) is the density of one element's atoms at a distance r from another's, over their mean density. It was gathered in the mean cell in steps of 0.05 Å, and is printed in steps of 0.1 Å from the first that isn't empty.

At 300 K:

| r (Å) | O–O | O–F | O–Mn | O–Sn | F–F | F–Mn | F–Sn | Mn–Mn | Mn–Sn | Sn–Sn |
| --- | --- | --- | --- | --- | --- | --- | --- | --- | --- | --- |
| 1.15 | 36.67 | 0 | 0 | 0 | 0 | 0 | 0 | 0 | 0 | 0 |
| 1.25 | 37.57 | 0 | 0 | 0 | 0 | 0 | 0 | 0 | 0 | 0 |
| 1.35 | 0 | 0 | 0 | 0 | 0 | 0 | 0 | 0 | 0 | 0 |
| 1.45 | 0 | 0 | 0 | 0 | 0 | 0 | 0 | 0 | 0 | 0 |
| 1.55 | 0 | 0 | 0 | 0 | 0 | 0 | 0 | 0 | 0 | 0 |
| 1.65 | 0 | 0 | 0 | 0 | 0 | 0 | 0 | 0 | 0 | 0 |
| 1.75 | 0 | 0 | 0 | 0 | 0 | 0 | 0 | 0 | 0 | 0 |
| 1.85 | 0 | 0 | 0 | 0 | 0 | 0 | 1.38 | 0 | 0 | 0 |
| 1.95 | 0 | 0 | 0 | 0 | 0 | 0.75 | 21.52 | 0 | 0 | 0 |
| 2.05 | 0 | 0 | 0 | 0 | 0 | 8.04 | 4.86 | 0 | 0 | 0 |
| 2.15 | 0 | 0 | 0 | 0 | 0 | 10.89 | 0.02 | 0 | 0 | 0 |
| 2.25 | 0 | 0.03 | 0 | 0 | 0 | 3.40 | 0 | 0 | 0 | 0 |
| 2.35 | 0 | 0.34 | 0 | 0 | 0 | 0.49 | 0 | 0 | 0 | 0 |
| 2.45 | 0 | 1.28 | 0.01 | 0 | 0.06 | 0.03 | 0 | 0 | 0 | 0 |
| 2.55 | 0 | 2.81 | 0.02 | 0 | 0.61 | 0 | 0 | 0 | 0 | 0 |
| 2.65 | 0.06 | 3.55 | 0.24 | 0 | 2.36 | 0 | 0 | 0 | 0 | 0 |
| 2.75 | 0.14 | 3.30 | 0.50 | 0 | 4.01 | 0 | 0 | 0 | 0 | 0 |
| 2.85 | 0.44 | 2.66 | 1.42 | 0.02 | 3.83 | 0 | 0 | 0 | 0 | 0 |
| 2.95 | 0.76 | 1.96 | 2.54 | 0.43 | 2.63 | 0 | 0 | 0 | 0 | 0 |
| 3.05 | 1.04 | 1.54 | 3.08 | 1.63 | 1.66 | 0 | 0 | 0 | 0 | 0 |
| 3.15 | 0.94 | 1.35 | 3.24 | 3.51 | 1.06 | 0 | 0 | 0 | 0 | 0 |
| 3.25 | 1.16 | 1.23 | 2.89 | 4.26 | 0.61 | 0 | 0 | 0 | 0 | 0 |
| 3.35 | 1.16 | 1.14 | 2.91 | 4.03 | 0.33 | 0 | 0 | 0 | 0 | 0 |
| 3.45 | 1.44 | 1.11 | 2.41 | 3.29 | 0.18 | 0 | 0 | 0 | 0 | 0 |
| 3.55 | 1.74 | 0.98 | 2.60 | 2.56 | 0.19 | 0 | 0 | 0 | 0 | 0 |
| 3.65 | 1.46 | 0.69 | 2.58 | 2.24 | 0.26 | 0 | 0 | 0 | 0 | 0 |
| 3.75 | 1.46 | 0.43 | 2.66 | 2.18 | 0.38 | 0 | 0 | 0 | 0 | 0 |
| 3.85 | 1.36 | 0.17 | 2.81 | 2.19 | 0.87 | 0.01 | 0 | 0 | 0.39 | 0 |
| 3.95 | 1.47 | 0.04 | 2.59 | 2.24 | 1.21 | 0.03 | 0.01 | 0 | 7.18 | 0 |
| 4.05 | 1.79 | 0.02 | 1.73 | 2.00 | 0.71 | 0.18 | 0.09 | 0 | 18.39 | 0 |
| 4.15 | 1.79 | 0.04 | 0.91 | 1.52 | 0.85 | 0.60 | 0.40 | 0 | 10.88 | 0 |
| 4.25 | 1.22 | 0.15 | 0.26 | 0.95 | 0.93 | 1.66 | 1.11 | 0 | 1.86 | 0 |
| 4.35 | 1.25 | 0.44 | 0.04 | 0.35 | 0.66 | 3.22 | 2.29 | 0 | 0.10 | 0 |
| 4.45 | 1.11 | 0.86 | 0.01 | 0.10 | 0.48 | 4.49 | 3.48 | 0 | 0 | 0 |
| 4.55 | 1.06 | 1.36 | 0 | 0.01 | 0.59 | 4.74 | 4.02 | 0 | 0 | 0 |
| 4.65 | 0.89 | 1.69 | 0 | 0 | 0.87 | 3.50 | 3.65 | 0 | 0 | 0 |
| 4.75 | 0.77 | 1.67 | 0 | 0 | 1.29 | 1.80 | 2.73 | 0 | 0 | 0 |
| 4.85 | 0.67 | 1.56 | 0 | 0 | 1.65 | 0.64 | 1.58 | 0 | 0 | 0 |
| 4.95 | 0.59 | 1.43 | 0 | 0 | 1.84 | 0.17 | 0.74 | 0 | 0 | 0 |
| 5.05 | 0.48 | 1.38 | 0 | 0 | 1.77 | 0.03 | 0.26 | 0 | 0 | 0 |
| 5.15 | 0.37 | 1.24 | 0 | 0 | 1.44 | 0 | 0.06 | 0 | 0 | 0 |
| 5.25 | 0.23 | 1.24 | 0 | 0 | 1.09 | 0 | 0.01 | 0.01 | 0 | 0 |
| 5.35 | 0.12 | 1.20 | 0 | 0 | 0.82 | 0 | 0.01 | 0.06 | 0 | 0.19 |
| 5.45 | 0.04 | 1.07 | 0 | 0 | 0.80 | 0.01 | 0.03 | 0.84 | 0 | 1.33 |
| 5.55 | 0.01 | 0.97 | 0 | 0 | 0.93 | 0.02 | 0.11 | 3.33 | 0 | 4.51 |
| 5.65 | 0.01 | 0.82 | 0 | 0 | 1.11 | 0.11 | 0.32 | 9.02 | 0 | 8.81 |
| 5.75 | 0 | 0.71 | 0.01 | 0.03 | 1.16 | 0.39 | 0.77 | 12.37 | 0 | 9.91 |
| 5.85 | 0 | 0.69 | 0.06 | 0.09 | 1.04 | 1.11 | 1.33 | 9.05 | 0 | 8.29 |
| 5.95 | 0 | 0.72 | 0.24 | 0.29 | 0.82 | 2.58 | 1.87 | 3.59 | 0 | 4.30 |

At 550 K:

| r (Å) | O–O | O–F | O–Mn | O–Sn | F–F | F–Mn | F–Sn | Mn–Mn | Mn–Sn | Sn–Sn |
| --- | --- | --- | --- | --- | --- | --- | --- | --- | --- | --- |
| 1.15 | 36.54 | 0 | 0 | 0 | 0 | 0 | 0 | 0 | 0 | 0 |
| 1.25 | 37.86 | 0 | 0 | 0 | 0 | 0 | 0 | 0 | 0 | 0 |
| 1.35 | 0 | 0 | 0 | 0 | 0 | 0 | 0 | 0 | 0 | 0 |
| 1.45 | 0 | 0 | 0 | 0 | 0 | 0 | 0 | 0 | 0 | 0 |
| 1.55 | 0 | 0 | 0 | 0 | 0 | 0 | 0 | 0 | 0 | 0 |
| 1.65 | 0 | 0 | 0 | 0 | 0 | 0 | 0 | 0 | 0 | 0 |
| 1.75 | 0 | 0 | 0 | 0 | 0 | 0 | 0.01 | 0 | 0 | 0 |
| 1.85 | 0 | 0 | 0 | 0 | 0 | 0.08 | 3.03 | 0 | 0 | 0 |
| 1.95 | 0 | 0 | 0 | 0 | 0 | 1.84 | 17.53 | 0 | 0 | 0 |
| 2.05 | 0 | 0 | 0 | 0 | 0 | 6.98 | 6.78 | 0 | 0 | 0 |
| 2.15 | 0 | 0.03 | 0 | 0 | 0 | 8.18 | 0.40 | 0 | 0 | 0 |
| 2.25 | 0 | 0.14 | 0 | 0 | 0 | 4.50 | 0.02 | 0 | 0 | 0 |
| 2.35 | 0.02 | 0.80 | 0.05 | 0 | 0.04 | 1.36 | 0 | 0 | 0 | 0 |
| 2.45 | 0.02 | 1.67 | 0.06 | 0 | 0.31 | 0.36 | 0 | 0 | 0 | 0 |
| 2.55 | 0.10 | 2.60 | 0.25 | 0 | 1.20 | 0.07 | 0 | 0 | 0 | 0 |
| 2.65 | 0.11 | 2.94 | 0.53 | 0.01 | 2.40 | 0.01 | 0 | 0 | 0 | 0 |
| 2.75 | 0.30 | 2.84 | 0.98 | 0.04 | 3.29 | 0 | 0 | 0 | 0 | 0 |
| 2.85 | 0.31 | 2.34 | 1.41 | 0.19 | 3.21 | 0 | 0 | 0 | 0 | 0 |
| 2.95 | 0.67 | 2.04 | 1.96 | 0.90 | 2.52 | 0 | 0 | 0 | 0 | 0 |
| 3.05 | 0.83 | 1.69 | 2.49 | 1.88 | 1.69 | 0 | 0 | 0 | 0 | 0 |
| 3.15 | 0.66 | 1.41 | 2.93 | 2.81 | 1.14 | 0 | 0 | 0 | 0 | 0 |
| 3.25 | 0.89 | 1.28 | 2.75 | 3.58 | 0.73 | 0 | 0 | 0 | 0 | 0 |
| 3.35 | 0.99 | 1.21 | 2.84 | 3.58 | 0.49 | 0 | 0 | 0 | 0 | 0 |
| 3.45 | 1.28 | 1.10 | 2.72 | 3.56 | 0.36 | 0 | 0 | 0 | 0 | 0 |
| 3.55 | 1.28 | 0.92 | 2.92 | 2.77 | 0.30 | 0 | 0 | 0 | 0 | 0 |
| 3.65 | 1.66 | 0.68 | 2.70 | 2.68 | 0.31 | 0 | 0 | 0 | 0.01 | 0 |
| 3.75 | 1.59 | 0.46 | 2.56 | 2.31 | 0.42 | 0.02 | 0 | 0 | 0.12 | 0 |
| 3.85 | 1.78 | 0.27 | 2.38 | 2.15 | 0.83 | 0.08 | 0.03 | 0 | 1.83 | 0 |
| 3.95 | 1.60 | 0.12 | 2.19 | 1.96 | 1.02 | 0.20 | 0.11 | 0 | 8.18 | 0 |
| 4.05 | 1.78 | 0.12 | 1.59 | 1.78 | 0.77 | 0.49 | 0.30 | 0 | 13.89 | 0 |
| 4.15 | 1.71 | 0.16 | 1.14 | 1.25 | 0.77 | 1.09 | 0.77 | 0 | 9.89 | 0 |
| 4.25 | 1.49 | 0.29 | 0.55 | 1.04 | 0.84 | 1.92 | 1.38 | 0 | 3.89 | 0 |
| 4.35 | 1.26 | 0.56 | 0.30 | 0.57 | 0.78 | 2.94 | 2.23 | 0 | 0.87 | 0 |
| 4.45 | 1.19 | 0.88 | 0.12 | 0.28 | 0.76 | 3.63 | 2.90 | 0 | 0.13 | 0 |
| 4.55 | 1.17 | 1.19 | 0.02 | 0.12 | 0.79 | 3.67 | 3.36 | 0 | 0.02 | 0 |
| 4.65 | 1.02 | 1.39 | 0.01 | 0.03 | 0.98 | 3.11 | 3.13 | 0 | 0 | 0 |
| 4.75 | 0.67 | 1.52 | 0 | 0.01 | 1.23 | 2.05 | 2.60 | 0 | 0 | 0 |
| 4.85 | 0.71 | 1.54 | 0 | 0.01 | 1.40 | 1.14 | 1.69 | 0 | 0 | 0 |
| 4.95 | 0.48 | 1.41 | 0 | 0 | 1.51 | 0.52 | 1.06 | 0.01 | 0 | 0 |
| 5.05 | 0.41 | 1.39 | 0 | 0 | 1.51 | 0.18 | 0.56 | 0.01 | 0 | 0 |
| 5.15 | 0.33 | 1.33 | 0 | 0 | 1.37 | 0.07 | 0.23 | 0.02 | 0 | 0.01 |
| 5.25 | 0.22 | 1.24 | 0 | 0 | 1.18 | 0.02 | 0.09 | 0.12 | 0 | 0.12 |
| 5.35 | 0.14 | 1.17 | 0 | 0 | 1.02 | 0.02 | 0.06 | 0.58 | 0 | 0.63 |
| 5.45 | 0.04 | 1.06 | 0 | 0.01 | 0.98 | 0.05 | 0.12 | 1.67 | 0 | 2.25 |
| 5.55 | 0.02 | 1.01 | 0 | 0.02 | 1.00 | 0.12 | 0.27 | 4.51 | 0 | 4.39 |
| 5.65 | 0.02 | 0.88 | 0.01 | 0.04 | 1.03 | 0.31 | 0.49 | 7.34 | 0 | 7.64 |
| 5.75 | 0.01 | 0.79 | 0.06 | 0.11 | 1.01 | 0.70 | 0.86 | 9.60 | 0 | 8.57 |
| 5.85 | 0.01 | 0.78 | 0.14 | 0.23 | 0.98 | 1.38 | 1.33 | 7.74 | 0 | 7.58 |
| 5.95 | 0 | 0.77 | 0.36 | 0.55 | 0.88 | 2.23 | 1.70 | 4.61 | 0 | 4.64 |

At 775 K:

| r (Å) | O–O | O–F | O–Mn | O–Sn | F–F | F–Mn | F–Sn | Mn–Mn | Mn–Sn | Sn–Sn |
| --- | --- | --- | --- | --- | --- | --- | --- | --- | --- | --- |
| 1.15 | 37.37 | 0 | 0 | 0 | 0 | 0 | 0 | 0 | 0 | 0 |
| 1.25 | 37.18 | 0 | 0 | 0 | 0 | 0 | 0 | 0 | 0 | 0 |
| 1.35 | 0 | 0 | 0 | 0 | 0 | 0 | 0 | 0 | 0 | 0 |
| 1.45 | 0 | 0 | 0 | 0 | 0 | 0 | 0 | 0 | 0 | 0 |
| 1.55 | 0 | 0 | 0 | 0 | 0 | 0 | 0 | 0 | 0 | 0 |
| 1.65 | 0 | 0 | 0 | 0 | 0 | 0 | 0 | 0 | 0 | 0 |
| 1.75 | 0 | 0 | 0 | 0 | 0 | 0 | 0.03 | 0 | 0 | 0 |
| 1.85 | 0 | 0 | 0 | 0 | 0 | 0.19 | 4.06 | 0 | 0 | 0 |
| 1.95 | 0 | 0 | 0 | 0 | 0 | 2.32 | 15.03 | 0 | 0 | 0 |
| 2.05 | 0 | 0.01 | 0 | 0 | 0 | 6.32 | 7.60 | 0 | 0 | 0 |
| 2.15 | 0.03 | 0.07 | 0.01 | 0 | 0 | 7.10 | 0.99 | 0 | 0 | 0 |
| 2.25 | 0 | 0.31 | 0.03 | 0 | 0.02 | 4.50 | 0.03 | 0 | 0 | 0 |
| 2.35 | 0.05 | 0.89 | 0.08 | 0 | 0.12 | 1.87 | 0 | 0 | 0 | 0 |
| 2.45 | 0.07 | 1.81 | 0.31 | 0 | 0.48 | 0.62 | 0 | 0 | 0 | 0 |
| 2.55 | 0.08 | 2.48 | 0.37 | 0.01 | 1.33 | 0.24 | 0 | 0 | 0 | 0 |
| 2.65 | 0.17 | 2.55 | 0.66 | 0.02 | 2.40 | 0.05 | 0 | 0 | 0 | 0 |
| 2.75 | 0.18 | 2.66 | 0.97 | 0.08 | 2.98 | 0.02 | 0 | 0 | 0 | 0 |
| 2.85 | 0.35 | 2.35 | 1.53 | 0.39 | 2.92 | 0 | 0 | 0 | 0 | 0 |
| 2.95 | 0.57 | 1.94 | 1.96 | 0.92 | 2.37 | 0 | 0 | 0 | 0 | 0 |
| 3.05 | 0.62 | 1.71 | 2.45 | 1.93 | 1.72 | 0 | 0 | 0 | 0 | 0 |
| 3.15 | 0.94 | 1.48 | 2.46 | 2.57 | 1.18 | 0 | 0 | 0 | 0 | 0 |
| 3.25 | 1.05 | 1.31 | 2.47 | 3.10 | 0.80 | 0 | 0 | 0 | 0 | 0 |
| 3.35 | 1.17 | 1.18 | 2.82 | 3.41 | 0.61 | 0 | 0 | 0 | 0 | 0 |
| 3.45 | 1.24 | 1.06 | 2.80 | 3.35 | 0.45 | 0 | 0 | 0 | 0 | 0 |
| 3.55 | 1.24 | 0.92 | 2.75 | 3.04 | 0.37 | 0.01 | 0 | 0 | 0.01 | 0 |
| 3.65 | 1.55 | 0.65 | 2.82 | 2.89 | 0.37 | 0.03 | 0 | 0 | 0.03 | 0 |
| 3.75 | 1.81 | 0.52 | 2.56 | 2.34 | 0.47 | 0.05 | 0.03 | 0 | 0.41 | 0 |
| 3.85 | 1.39 | 0.32 | 2.48 | 2.13 | 0.79 | 0.15 | 0.08 | 0 | 2.54 | 0 |
| 3.95 | 1.61 | 0.24 | 1.97 | 1.96 | 0.93 | 0.35 | 0.23 | 0 | 8.21 | 0 |
| 4.05 | 1.68 | 0.17 | 1.52 | 1.60 | 0.80 | 0.70 | 0.46 | 0 | 11.61 | 0 |
| 4.15 | 1.64 | 0.25 | 1.15 | 1.28 | 0.74 | 1.24 | 0.88 | 0 | 9.48 | 0 |
| 4.25 | 1.59 | 0.35 | 0.74 | 0.96 | 0.83 | 1.99 | 1.53 | 0 | 4.42 | 0 |
| 4.35 | 1.45 | 0.57 | 0.32 | 0.65 | 0.82 | 2.70 | 2.14 | 0 | 1.64 | 0 |
| 4.45 | 1.10 | 0.85 | 0.21 | 0.39 | 0.85 | 3.24 | 2.71 | 0 | 0.38 | 0 |
| 4.55 | 1.07 | 1.12 | 0.08 | 0.21 | 0.89 | 3.18 | 2.93 | 0 | 0.10 | 0 |
| 4.65 | 0.94 | 1.28 | 0.02 | 0.08 | 1.02 | 2.86 | 2.73 | 0 | 0.02 | 0 |
| 4.75 | 0.93 | 1.45 | 0.01 | 0.04 | 1.18 | 2.10 | 2.36 | 0 | 0 | 0 |
| 4.85 | 0.66 | 1.47 | 0 | 0.01 | 1.31 | 1.34 | 1.80 | 0.01 | 0 | 0 |
| 4.95 | 0.44 | 1.44 | 0 | 0.01 | 1.35 | 0.72 | 1.22 | 0.02 | 0 | 0 |
| 5.05 | 0.34 | 1.42 | 0 | 0 | 1.39 | 0.33 | 0.71 | 0.01 | 0 | 0.01 |
| 5.15 | 0.35 | 1.31 | 0 | 0 | 1.29 | 0.15 | 0.40 | 0.15 | 0 | 0.09 |
| 5.25 | 0.21 | 1.23 | 0 | 0 | 1.18 | 0.07 | 0.22 | 0.39 | 0 | 0.38 |
| 5.35 | 0.14 | 1.16 | 0 | 0.01 | 1.12 | 0.06 | 0.17 | 1.04 | 0 | 1.19 |
| 5.45 | 0.11 | 1.10 | 0.01 | 0.02 | 1.05 | 0.11 | 0.23 | 2.50 | 0 | 2.50 |
| 5.55 | 0.04 | 0.99 | 0.02 | 0.04 | 1.04 | 0.24 | 0.36 | 4.50 | 0 | 4.98 |
| 5.65 | 0.01 | 0.91 | 0.05 | 0.09 | 1.00 | 0.44 | 0.57 | 6.44 | 0 | 6.34 |
| 5.75 | 0.01 | 0.81 | 0.15 | 0.20 | 1.00 | 0.77 | 0.86 | 7.53 | 0 | 7.22 |
| 5.85 | 0.01 | 0.80 | 0.25 | 0.38 | 0.94 | 1.36 | 1.23 | 6.75 | 0 | 6.72 |
| 5.95 | 0.01 | 0.79 | 0.45 | 0.61 | 0.92 | 2.03 | 1.58 | 5.01 | 0 | 4.71 |

At 1000 K:

| r (Å) | O–O | O–F | O–Mn | O–Sn | F–F | F–Mn | F–Sn | Mn–Mn | Mn–Sn | Sn–Sn |
| --- | --- | --- | --- | --- | --- | --- | --- | --- | --- | --- |
| 1.15 | 36.40 | 0 | 0 | 0 | 0 | 0 | 0 | 0 | 0 | 0 |
| 1.25 | 36.55 | 0 | 0 | 0 | 0 | 0 | 0 | 0 | 0 | 0 |
| 1.35 | 1.69 | 0 | 0 | 0 | 0 | 0 | 0 | 0 | 0 | 0 |
| 1.45 | 0 | 0 | 0 | 0 | 0 | 0 | 0 | 0 | 0 | 0 |
| 1.55 | 0 | 0 | 0 | 0 | 0 | 0 | 0 | 0 | 0 | 0 |
| 1.65 | 0 | 0 | 0 | 0 | 0 | 0 | 0 | 0 | 0 | 0 |
| 1.75 | 0 | 0 | 0 | 0 | 0 | 0.02 | 0.12 | 0 | 0 | 0 |
| 1.85 | 0 | 0 | 0 | 0 | 0 | 0.42 | 4.53 | 0 | 0 | 0 |
| 1.95 | 0 | 0 | 0 | 0 | 0 | 2.75 | 13.64 | 0 | 0 | 0 |
| 2.05 | 0 | 0.01 | 0 | 0 | 0 | 5.83 | 7.75 | 0 | 0 | 0 |
| 2.15 | 0 | 0.12 | 0 | 0 | 0 | 5.95 | 1.52 | 0 | 0 | 0 |
| 2.25 | 0 | 0.44 | 0.09 | 0 | 0.05 | 4.13 | 0.17 | 0 | 0 | 0 |
| 2.35 | 0 | 1.05 | 0.16 | 0 | 0.23 | 2.20 | 0.01 | 0 | 0 | 0 |
| 2.45 | 0.11 | 1.85 | 0.35 | 0 | 0.70 | 1.06 | 0 | 0 | 0 | 0 |
| 2.55 | 0.12 | 2.13 | 0.55 | 0.03 | 1.43 | 0.38 | 0 | 0 | 0 | 0 |
| 2.65 | 0.23 | 2.42 | 0.77 | 0.07 | 2.27 | 0.19 | 0 | 0 | 0 | 0 |
| 2.75 | 0.20 | 2.44 | 1.11 | 0.20 | 2.75 | 0.07 | 0 | 0 | 0 | 0 |
| 2.85 | 0.45 | 2.22 | 1.40 | 0.53 | 2.69 | 0.04 | 0 | 0 | 0 | 0 |
| 2.95 | 0.68 | 1.99 | 1.64 | 1.02 | 2.24 | 0.01 | 0 | 0 | 0 | 0 |
| 3.05 | 0.73 | 1.73 | 2.26 | 1.63 | 1.69 | 0 | 0 | 0 | 0 | 0 |
| 3.15 | 0.82 | 1.49 | 2.30 | 2.45 | 1.20 | 0 | 0 | 0 | 0 | 0 |
| 3.25 | 0.99 | 1.32 | 2.50 | 2.92 | 0.87 | 0 | 0 | 0 | 0 | 0 |
| 3.35 | 1.06 | 1.21 | 2.85 | 3.46 | 0.66 | 0 | 0 | 0 | 0 | 0 |
| 3.45 | 1.25 | 1.08 | 2.93 | 3.14 | 0.54 | 0.01 | 0 | 0 | 0 | 0 |
| 3.55 | 1.31 | 0.89 | 2.74 | 3.18 | 0.44 | 0.02 | 0.01 | 0 | 0.02 | 0 |
| 3.65 | 1.31 | 0.70 | 2.52 | 2.71 | 0.44 | 0.06 | 0.02 | 0 | 0.16 | 0 |
| 3.75 | 1.53 | 0.58 | 2.55 | 2.29 | 0.52 | 0.14 | 0.07 | 0 | 0.78 | 0 |
| 3.85 | 1.74 | 0.36 | 2.27 | 2.16 | 0.76 | 0.27 | 0.15 | 0 | 3.65 | 0 |
| 3.95 | 1.63 | 0.29 | 1.95 | 1.95 | 0.90 | 0.52 | 0.35 | 0 | 7.45 | 0 |
| 4.05 | 1.56 | 0.26 | 1.57 | 1.60 | 0.79 | 0.91 | 0.63 | 0 | 10.09 | 0 |
| 4.15 | 1.65 | 0.32 | 1.17 | 1.26 | 0.75 | 1.43 | 1.01 | 0 | 8.39 | 0 |
| 4.25 | 1.53 | 0.43 | 0.78 | 0.98 | 0.82 | 1.92 | 1.52 | 0 | 4.93 | 0 |
| 4.35 | 1.46 | 0.59 | 0.47 | 0.70 | 0.84 | 2.43 | 2.02 | 0 | 2.19 | 0 |
| 4.45 | 1.21 | 0.84 | 0.37 | 0.51 | 0.89 | 2.78 | 2.46 | 0 | 0.81 | 0 |
| 4.55 | 1.08 | 1.08 | 0.13 | 0.32 | 0.97 | 2.85 | 2.57 | 0 | 0.28 | 0 |
| 4.65 | 0.91 | 1.20 | 0.07 | 0.14 | 1.03 | 2.56 | 2.50 | 0 | 0.09 | 0 |
| 4.75 | 0.78 | 1.31 | 0.02 | 0.04 | 1.14 | 2.05 | 2.21 | 0 | 0.02 | 0 |
| 4.85 | 0.65 | 1.45 | 0.01 | 0.01 | 1.22 | 1.45 | 1.76 | 0.01 | 0.01 | 0.01 |
| 4.95 | 0.54 | 1.41 | 0.01 | 0.01 | 1.29 | 0.92 | 1.29 | 0.04 | 0.01 | 0.01 |
| 5.05 | 0.31 | 1.37 | 0 | 0.01 | 1.25 | 0.51 | 0.90 | 0.06 | 0 | 0.07 |
| 5.15 | 0.35 | 1.30 | 0 | 0.01 | 1.25 | 0.28 | 0.57 | 0.19 | 0 | 0.23 |
| 5.25 | 0.22 | 1.24 | 0 | 0.01 | 1.16 | 0.16 | 0.35 | 0.76 | 0 | 0.66 |
| 5.35 | 0.24 | 1.19 | 0.01 | 0.02 | 1.16 | 0.14 | 0.29 | 1.50 | 0 | 1.50 |
| 5.45 | 0.11 | 1.09 | 0.02 | 0.03 | 1.10 | 0.20 | 0.34 | 2.74 | 0 | 2.77 |
| 5.55 | 0.07 | 1.02 | 0.03 | 0.07 | 1.05 | 0.33 | 0.46 | 4.29 | 0 | 4.48 |
| 5.65 | 0.04 | 0.96 | 0.08 | 0.14 | 1.03 | 0.54 | 0.64 | 5.82 | 0 | 5.81 |
| 5.75 | 0.03 | 0.88 | 0.17 | 0.27 | 0.99 | 0.89 | 0.89 | 6.55 | 0 | 6.40 |
| 5.85 | 0.01 | 0.83 | 0.33 | 0.42 | 0.96 | 1.34 | 1.13 | 6.14 | 0 | 6.12 |
| 5.95 | 0 | 0.84 | 0.55 | 0.63 | 0.93 | 1.81 | 1.49 | 4.77 | 0 | 4.82 |

At 1250 K:

| r (Å) | O–O | O–F | O–Mn | O–Sn | F–F | F–Mn | F–Sn | Mn–Mn | Mn–Sn | Sn–Sn |
| --- | --- | --- | --- | --- | --- | --- | --- | --- | --- | --- |
| 1.15 | 37.55 | 0 | 0 | 0 | 0 | 0 | 0 | 0 | 0 | 0 |
| 1.25 | 37.82 | 0 | 0 | 0 | 0 | 0 | 0 | 0 | 0 | 0 |
| 1.35 | 0.08 | 0 | 0 | 0 | 0 | 0 | 0 | 0 | 0 | 0 |
| 1.45 | 0 | 0 | 0 | 0 | 0 | 0 | 0 | 0 | 0 | 0 |
| 1.55 | 0 | 0 | 0 | 0 | 0 | 0 | 0 | 0 | 0 | 0 |
| 1.65 | 0 | 0 | 0 | 0 | 0 | 0 | 0 | 0 | 0 | 0 |
| 1.75 | 0 | 0 | 0 | 0 | 0 | 0.03 | 0.23 | 0 | 0 | 0 |
| 1.85 | 0 | 0 | 0 | 0 | 0 | 0.75 | 4.87 | 0 | 0 | 0 |
| 1.95 | 0 | 0 | 0 | 0 | 0 | 2.84 | 12.24 | 0 | 0 | 0 |
| 2.05 | 0 | 0.05 | 0.02 | 0 | 0 | 5.05 | 8.01 | 0 | 0 | 0 |
| 2.15 | 0 | 0.23 | 0.06 | 0 | 0.01 | 5.15 | 2.11 | 0 | 0 | 0 |
| 2.25 | 0.03 | 0.59 | 0.12 | 0 | 0.10 | 3.94 | 0.34 | 0 | 0 | 0 |
| 2.35 | 0 | 1.25 | 0.25 | 0 | 0.34 | 2.42 | 0.06 | 0 | 0 | 0 |
| 2.45 | 0.02 | 1.67 | 0.40 | 0 | 0.88 | 1.24 | 0.01 | 0 | 0 | 0 |
| 2.55 | 0.19 | 2.05 | 0.58 | 0.01 | 1.52 | 0.75 | 0 | 0 | 0 | 0 |
| 2.65 | 0.31 | 2.21 | 0.73 | 0.09 | 2.12 | 0.36 | 0 | 0 | 0 | 0 |
| 2.75 | 0.36 | 2.28 | 1.20 | 0.30 | 2.46 | 0.17 | 0 | 0 | 0 | 0 |
| 2.85 | 0.45 | 2.15 | 1.38 | 0.55 | 2.43 | 0.09 | 0 | 0 | 0 | 0 |
| 2.95 | 0.42 | 1.87 | 1.70 | 0.97 | 2.09 | 0.05 | 0 | 0 | 0 | 0 |
| 3.05 | 0.63 | 1.72 | 2.20 | 1.51 | 1.65 | 0.01 | 0 | 0 | 0 | 0 |
| 3.15 | 0.75 | 1.54 | 2.41 | 2.29 | 1.27 | 0.01 | 0 | 0 | 0 | 0 |
| 3.25 | 0.95 | 1.33 | 2.47 | 2.92 | 1.01 | 0.02 | 0 | 0 | 0 | 0 |
| 3.35 | 1.00 | 1.20 | 2.36 | 3.00 | 0.74 | 0.02 | 0 | 0 | 0.01 | 0 |
| 3.45 | 1.17 | 1.07 | 2.70 | 2.97 | 0.62 | 0.03 | 0.01 | 0 | 0.02 | 0 |
| 3.55 | 1.15 | 0.95 | 2.48 | 3.07 | 0.52 | 0.06 | 0.03 | 0 | 0.06 | 0 |
| 3.65 | 1.45 | 0.75 | 2.62 | 2.96 | 0.47 | 0.12 | 0.05 | 0 | 0.36 | 0 |
| 3.75 | 1.52 | 0.62 | 2.24 | 2.52 | 0.61 | 0.21 | 0.11 | 0 | 1.32 | 0 |
| 3.85 | 1.64 | 0.45 | 2.26 | 2.22 | 0.75 | 0.39 | 0.22 | 0 | 3.72 | 0 |
| 3.95 | 1.35 | 0.37 | 2.01 | 1.83 | 0.87 | 0.64 | 0.40 | 0 | 6.87 | 0 |
| 4.05 | 1.58 | 0.33 | 1.66 | 1.61 | 0.81 | 0.98 | 0.73 | 0 | 8.84 | 0 |
| 4.15 | 1.32 | 0.37 | 1.23 | 1.23 | 0.77 | 1.43 | 1.04 | 0 | 7.36 | 0 |
| 4.25 | 1.45 | 0.45 | 0.99 | 1.16 | 0.79 | 1.81 | 1.46 | 0 | 5.12 | 0 |
| 4.35 | 1.28 | 0.62 | 0.62 | 0.81 | 0.84 | 2.24 | 1.89 | 0 | 2.73 | 0 |
| 4.45 | 1.13 | 0.79 | 0.43 | 0.55 | 0.92 | 2.41 | 2.14 | 0 | 1.46 | 0 |
| 4.55 | 1.06 | 1.02 | 0.24 | 0.33 | 0.97 | 2.57 | 2.35 | 0 | 0.72 | 0 |
| 4.65 | 1.00 | 1.13 | 0.12 | 0.18 | 1.03 | 2.40 | 2.26 | 0.01 | 0.26 | 0 |
| 4.75 | 0.76 | 1.31 | 0.09 | 0.10 | 1.12 | 1.99 | 2.05 | 0.01 | 0.12 | 0 |
| 4.85 | 0.63 | 1.34 | 0.03 | 0.05 | 1.16 | 1.47 | 1.78 | 0.02 | 0.04 | 0.03 |
| 4.95 | 0.71 | 1.40 | 0.01 | 0.03 | 1.20 | 1.08 | 1.39 | 0.07 | 0.01 | 0.06 |
| 5.05 | 0.54 | 1.32 | 0.01 | 0.01 | 1.21 | 0.71 | 1.06 | 0.25 | 0.01 | 0.12 |
| 5.15 | 0.42 | 1.32 | 0.02 | 0.02 | 1.21 | 0.44 | 0.79 | 0.45 | 0.01 | 0.39 |
| 5.25 | 0.38 | 1.24 | 0 | 0.02 | 1.18 | 0.30 | 0.53 | 0.97 | 0 | 0.77 |
| 5.35 | 0.35 | 1.18 | 0.01 | 0.05 | 1.13 | 0.27 | 0.47 | 1.76 | 0 | 1.70 |
| 5.45 | 0.28 | 1.10 | 0.04 | 0.05 | 1.11 | 0.30 | 0.43 | 2.74 | 0 | 2.85 |
| 5.55 | 0.24 | 1.02 | 0.08 | 0.11 | 1.08 | 0.41 | 0.53 | 3.79 | 0 | 3.92 |
| 5.65 | 0.19 | 1.00 | 0.13 | 0.19 | 1.04 | 0.61 | 0.65 | 4.94 | 0 | 5.18 |
| 5.75 | 0.21 | 0.94 | 0.20 | 0.29 | 1.01 | 0.89 | 0.87 | 5.63 | 0 | 5.79 |
| 5.85 | 0.25 | 0.89 | 0.36 | 0.43 | 1.00 | 1.25 | 1.08 | 5.38 | 0 | 5.40 |
| 5.95 | 0.22 | 0.83 | 0.59 | 0.69 | 0.96 | 1.60 | 1.36 | 4.67 | 0 | 4.71 |

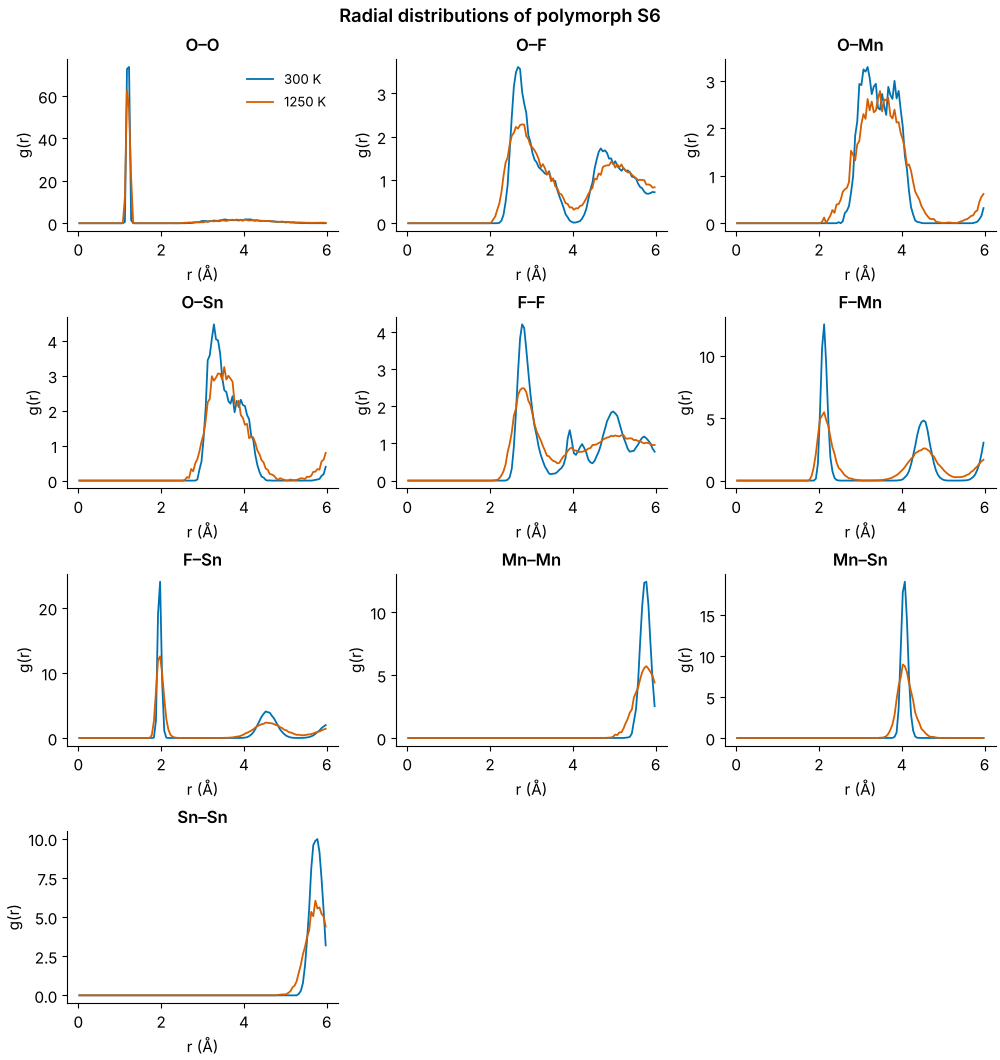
The radial distribution of each pair of elements in polymorph S6, at 300 and 1250 K.

The number of neighbours is the integral of 4πr²ρ g(r) out to the minimum after the first peak, on the finer steps. A peak under 0.8 doesn't count, and a pair is left out unless g(r), smoothed, then falls to under 1 and under 0.6 of the peak within the range gathered.

| T (K) | Pair | Peak (Å) | Height | Minimum (Å) | Of the second round the first | Of the first round the second |
| --- | --- | --- | --- | --- | --- | --- |
| 300 | O–O | 1.23 | 73.7 | 1.45 | 1.00 | 1.00 |
| 550 | O–O | 1.18 | 71.6 | 1.45 | 1.00 | 1.00 |
| 775 | O–O | 1.18 | 70.0 | 1.45 | 1.00 | 1.00 |
| 1000 | O–O | 1.18 | 61.9 | 1.50 | 1.00 | 1.00 |
| 1250 | O–O | 1.18 | 62.8 | 1.50 | 1.00 | 1.00 |
| 300 | O–F | 2.68 | 3.6 | 4.05 | 12.00 | 2.00 |
| 550 | O–F | 2.68 | 3.0 | 4.05 | 12.00 | 2.00 |
| 775 | O–F | 2.73 | 2.7 | 4.10 | 12.09 | 2.01 |
| 1000 | O–F | 2.68 | 2.5 | 4.05 | 11.98 | 2.00 |
| 1250 | O–F | 2.78 | 2.3 | 4.05 | 11.95 | 1.99 |
| 300 | O–Mn | 3.18 | 3.3 | 4.65 | 4.00 | 4.00 |
| 550 | O–Mn | 3.18 | 3.0 | 4.80 | 4.00 | 4.00 |
| 775 | O–Mn | 3.38 | 3.0 | 4.95 | 4.00 | 4.00 |
| 1000 | O–Mn | 3.53 | 3.2 | 5.15 | 4.00 | 4.00 |
| 1250 | O–Mn | 3.48 | 2.8 | 5.30 | 4.00 | 4.00 |
| 300 | O–Sn | 3.28 | 4.5 | 4.80 | 4.00 | 4.00 |
| 550 | O–Sn | 3.28 | 3.7 | 5.00 | 4.00 | 4.00 |
| 775 | O–Sn | 3.48 | 3.5 | 5.15 | 4.00 | 4.00 |
| 1000 | O–Sn | 3.38 | 3.6 | 5.15 | 4.00 | 4.00 |
| 1250 | O–Sn | 3.53 | 3.2 | 5.10 | 4.00 | 4.00 |
| 300 | F–F | 2.78 | 4.2 | 3.55 | 8.11 | 8.11 |
| 550 | F–F | 2.78 | 3.4 | 3.60 | 8.26 | 8.26 |
| 775 | F–F | 2.83 | 3.0 | 3.60 | 8.29 | 8.29 |
| 1000 | F–F | 2.83 | 2.8 | 3.65 | 8.45 | 8.45 |
| 1250 | F–F | 2.78 | 2.5 | 3.65 | 8.39 | 8.39 |
| 300 | F–Mn | 2.12 | 12.5 | 2.65 | 1.00 | 6.00 |
| 550 | F–Mn | 2.12 | 8.7 | 2.90 | 1.00 | 6.00 |
| 775 | F–Mn | 2.12 | 7.7 | 3.00 | 1.00 | 6.00 |
| 1000 | F–Mn | 2.12 | 6.2 | 3.30 | 1.00 | 6.00 |
| 1250 | F–Mn | 2.12 | 5.5 | 3.20 | 1.00 | 6.00 |
| 300 | F–Sn | 1.98 | 24.0 | 2.30 | 1.00 | 6.00 |
| 550 | F–Sn | 1.98 | 18.5 | 2.45 | 1.00 | 6.00 |
| 775 | F–Sn | 1.98 | 15.7 | 2.45 | 1.00 | 6.00 |
| 1000 | F–Sn | 1.98 | 14.1 | 2.50 | 1.00 | 6.00 |
| 1250 | F–Sn | 1.98 | 12.6 | 2.65 | 1.00 | 6.00 |
| 300 | Mn–Sn | 4.08 | 19.0 | 4.60 | 6.00 | 6.00 |
| 550 | Mn–Sn | 4.08 | 14.1 | 4.75 | 6.00 | 6.00 |
| 775 | Mn–Sn | 4.08 | 11.7 | 4.85 | 6.00 | 6.00 |
| 1000 | Mn–Sn | 4.03 | 10.2 | 5.10 | 6.00 | 6.00 |
| 1250 | Mn–Sn | 4.03 | 8.9 | 5.45 | 6.00 | 6.00 |

### Vibrational spectra

Each element's spectrum is the power of the Fourier transform of its velocities, in overlapping windows of 4 ps, with the frequencies corrected for the time step. For comparison the 864 harmonic modes of the same box were found at 0 K by finite displacements, up to 49.0 THz, and none is imaginary beyond 0.3i THz. The difference between the two is from expansion and anharmonic motion.

The spectrum of O in 1/THz, smoothed by a Gaussian of σ = 0.60 THz, up to 55.5 THz and without the empty rows:

| THz | Harmonic | 300 K | 550 K | 775 K | 1000 K | 1250 K |
| --- | --- | --- | --- | --- | --- | --- |
| 0.50 | 0.009 | 0.054 | 0.044 | 0.033 | 0.026 | 0.023 |
| 1.50 | 0.062 | 0.095 | 0.103 | 0.092 | 0.087 | 0.084 |
| 2.50 | 0.132 | 0.109 | 0.123 | 0.122 | 0.127 | 0.126 |
| 3.50 | 0.139 | 0.133 | 0.139 | 0.142 | 0.143 | 0.150 |
| 4.50 | 0.189 | 0.156 | 0.152 | 0.151 | 0.145 | 0.150 |
| 5.50 | 0.118 | 0.105 | 0.104 | 0.104 | 0.099 | 0.101 |
| 6.50 | 0.075 | 0.060 | 0.057 | 0.056 | 0.055 | 0.058 |
| 7.50 | 0.069 | 0.051 | 0.048 | 0.047 | 0.045 | 0.045 |
| 8.50 | 0.035 | 0.032 | 0.035 | 0.037 | 0.036 | 0.036 |
| 9.50 | 0.004 | 0.010 | 0.015 | 0.016 | 0.018 | 0.020 |
| 10.50 | 0.000 | 0.004 | 0.007 | 0.008 | 0.009 | 0.011 |
| 11.50 | 0.000 | 0.002 | 0.004 | 0.005 | 0.006 | 0.007 |
| 12.50 | 0.000 | 0.001 | 0.003 | 0.003 | 0.004 | 0.005 |
| 13.50 | 0.000 | 0.001 | 0.002 | 0.002 | 0.003 | 0.003 |
| 14.50 | 0.000 | 0.000 | 0.001 | 0.001 | 0.002 | 0.002 |
| 15.50 | 0.000 | 0.000 | 0.001 | 0.001 | 0.001 | 0.002 |
| 16.50 | 0.000 | 0.000 | 0.000 | 0.001 | 0.001 | 0.001 |
| 17.50 | 0.000 | 0.000 | 0.000 | 0.000 | 0.001 | 0.001 |
| 18.50 | 0.000 | 0.000 | 0.000 | 0.000 | 0.000 | 0.001 |
| 40.50 | 0.000 | 0.000 | 0.000 | 0.000 | 0.000 | 0.001 |
| 41.50 | 0.000 | 0.000 | 0.000 | 0.000 | 0.001 | 0.001 |
| 42.50 | 0.000 | 0.000 | 0.000 | 0.001 | 0.001 | 0.002 |
| 43.50 | 0.000 | 0.000 | 0.001 | 0.001 | 0.003 | 0.003 |
| 44.50 | 0.000 | 0.001 | 0.001 | 0.003 | 0.006 | 0.006 |
| 45.50 | 0.000 | 0.001 | 0.003 | 0.005 | 0.014 | 0.012 |
| 46.50 | 0.000 | 0.004 | 0.009 | 0.015 | 0.027 | 0.023 |
| 47.50 | 0.005 | 0.024 | 0.029 | 0.035 | 0.038 | 0.031 |
| 48.50 | 0.080 | 0.072 | 0.046 | 0.045 | 0.041 | 0.034 |
| 49.50 | 0.077 | 0.057 | 0.043 | 0.040 | 0.032 | 0.030 |
| 50.50 | 0.005 | 0.014 | 0.017 | 0.018 | 0.015 | 0.016 |
| 51.50 | 0.000 | 0.002 | 0.004 | 0.005 | 0.005 | 0.006 |
| 52.50 | 0.000 | 0.001 | 0.001 | 0.002 | 0.002 | 0.002 |
| 53.50 | 0.000 | 0.000 | 0.001 | 0.001 | 0.001 | 0.001 |

The spectrum of F in 1/THz, smoothed by a Gaussian of σ = 0.60 THz, up to 55.5 THz and without the empty rows:

| THz | Harmonic | 300 K | 550 K | 775 K | 1000 K | 1250 K |
| --- | --- | --- | --- | --- | --- | --- |
| 0.50 | 0.007 | 0.010 | 0.007 | 0.007 | 0.008 | 0.008 |
| 1.50 | 0.038 | 0.044 | 0.042 | 0.041 | 0.041 | 0.043 |
| 2.50 | 0.081 | 0.082 | 0.084 | 0.081 | 0.082 | 0.081 |
| 3.50 | 0.082 | 0.081 | 0.082 | 0.081 | 0.083 | 0.081 |
| 4.50 | 0.093 | 0.092 | 0.090 | 0.089 | 0.087 | 0.086 |
| 5.50 | 0.108 | 0.105 | 0.103 | 0.100 | 0.094 | 0.093 |
| 6.50 | 0.084 | 0.083 | 0.081 | 0.080 | 0.081 | 0.082 |
| 7.50 | 0.107 | 0.104 | 0.100 | 0.100 | 0.098 | 0.097 |
| 8.50 | 0.069 | 0.067 | 0.070 | 0.072 | 0.073 | 0.075 |
| 9.50 | 0.023 | 0.024 | 0.027 | 0.029 | 0.032 | 0.036 |
| 10.50 | 0.002 | 0.006 | 0.009 | 0.011 | 0.015 | 0.018 |
| 11.50 | 0.000 | 0.003 | 0.007 | 0.009 | 0.012 | 0.017 |
| 12.50 | 0.000 | 0.006 | 0.011 | 0.015 | 0.019 | 0.024 |
| 13.50 | 0.013 | 0.022 | 0.028 | 0.032 | 0.033 | 0.034 |
| 14.50 | 0.055 | 0.048 | 0.042 | 0.040 | 0.039 | 0.037 |
| 15.50 | 0.036 | 0.035 | 0.037 | 0.041 | 0.041 | 0.041 |
| 16.50 | 0.044 | 0.051 | 0.050 | 0.049 | 0.043 | 0.041 |
| 17.50 | 0.057 | 0.047 | 0.041 | 0.040 | 0.039 | 0.037 |
| 18.50 | 0.041 | 0.043 | 0.043 | 0.040 | 0.036 | 0.030 |
| 19.50 | 0.048 | 0.034 | 0.027 | 0.022 | 0.019 | 0.016 |
| 20.50 | 0.009 | 0.008 | 0.008 | 0.008 | 0.008 | 0.008 |
| 21.50 | 0.000 | 0.002 | 0.003 | 0.004 | 0.004 | 0.004 |
| 22.50 | 0.000 | 0.001 | 0.002 | 0.002 | 0.003 | 0.003 |
| 23.50 | 0.000 | 0.001 | 0.001 | 0.002 | 0.002 | 0.002 |
| 24.50 | 0.000 | 0.000 | 0.001 | 0.001 | 0.001 | 0.002 |
| 25.50 | 0.000 | 0.000 | 0.001 | 0.001 | 0.001 | 0.001 |
| 26.50 | 0.000 | 0.000 | 0.000 | 0.001 | 0.001 | 0.001 |
| 27.50 | 0.000 | 0.000 | 0.000 | 0.001 | 0.001 | 0.001 |
| 28.50 | 0.000 | 0.000 | 0.000 | 0.000 | 0.001 | 0.001 |
| 29.50 | 0.000 | 0.000 | 0.000 | 0.000 | 0.000 | 0.001 |

The spectrum of Mn in 1/THz, smoothed by a Gaussian of σ = 0.60 THz, up to 55.5 THz and without the empty rows:

| THz | Harmonic | 300 K | 550 K | 775 K | 1000 K | 1250 K |
| --- | --- | --- | --- | --- | --- | --- |
| 0.50 | 0.016 | 0.014 | 0.012 | 0.013 | 0.016 | 0.017 |
| 1.50 | 0.050 | 0.045 | 0.043 | 0.051 | 0.055 | 0.061 |
| 2.50 | 0.046 | 0.041 | 0.045 | 0.054 | 0.064 | 0.078 |
| 3.50 | 0.033 | 0.038 | 0.052 | 0.064 | 0.084 | 0.119 |
| 4.50 | 0.090 | 0.113 | 0.156 | 0.181 | 0.198 | 0.225 |
| 5.50 | 0.221 | 0.282 | 0.292 | 0.272 | 0.232 | 0.198 |
| 6.50 | 0.251 | 0.211 | 0.165 | 0.140 | 0.119 | 0.095 |
| 7.50 | 0.096 | 0.079 | 0.070 | 0.066 | 0.068 | 0.060 |
| 8.50 | 0.108 | 0.090 | 0.078 | 0.070 | 0.067 | 0.057 |
| 9.50 | 0.068 | 0.056 | 0.049 | 0.045 | 0.045 | 0.037 |
| 10.50 | 0.008 | 0.012 | 0.015 | 0.016 | 0.018 | 0.017 |
| 11.50 | 0.000 | 0.003 | 0.006 | 0.007 | 0.008 | 0.009 |
| 12.50 | 0.000 | 0.002 | 0.003 | 0.004 | 0.005 | 0.005 |
| 13.50 | 0.000 | 0.001 | 0.002 | 0.002 | 0.003 | 0.004 |
| 14.50 | 0.001 | 0.002 | 0.002 | 0.002 | 0.002 | 0.003 |
| 15.50 | 0.001 | 0.001 | 0.001 | 0.001 | 0.002 | 0.002 |
| 16.50 | 0.001 | 0.001 | 0.001 | 0.001 | 0.002 | 0.002 |
| 17.50 | 0.001 | 0.001 | 0.002 | 0.002 | 0.002 | 0.002 |
| 18.50 | 0.002 | 0.002 | 0.002 | 0.003 | 0.003 | 0.002 |
| 19.50 | 0.003 | 0.002 | 0.002 | 0.002 | 0.002 | 0.002 |
| 20.50 | 0.001 | 0.001 | 0.001 | 0.001 | 0.001 | 0.001 |
| 21.50 | 0.000 | 0.000 | 0.000 | 0.001 | 0.001 | 0.001 |
| 22.50 | 0.000 | 0.000 | 0.000 | 0.000 | 0.001 | 0.001 |

The spectrum of Sn in 1/THz, smoothed by a Gaussian of σ = 0.60 THz, up to 55.5 THz and without the empty rows:

| THz | Harmonic | 300 K | 550 K | 775 K | 1000 K | 1250 K |
| --- | --- | --- | --- | --- | --- | --- |
| 0.50 | 0.035 | 0.031 | 0.028 | 0.029 | 0.034 | 0.038 |
| 1.50 | 0.116 | 0.113 | 0.110 | 0.126 | 0.131 | 0.143 |
| 2.50 | 0.137 | 0.143 | 0.146 | 0.153 | 0.159 | 0.156 |
| 3.50 | 0.108 | 0.110 | 0.107 | 0.102 | 0.104 | 0.093 |
| 4.50 | 0.069 | 0.067 | 0.061 | 0.060 | 0.058 | 0.054 |
| 5.50 | 0.045 | 0.046 | 0.048 | 0.049 | 0.047 | 0.046 |
| 6.50 | 0.046 | 0.055 | 0.058 | 0.058 | 0.059 | 0.060 |
| 7.50 | 0.091 | 0.098 | 0.104 | 0.097 | 0.094 | 0.097 |
| 8.50 | 0.114 | 0.106 | 0.099 | 0.089 | 0.084 | 0.084 |
| 9.50 | 0.061 | 0.054 | 0.049 | 0.045 | 0.044 | 0.042 |
| 10.50 | 0.007 | 0.011 | 0.014 | 0.014 | 0.016 | 0.016 |
| 11.50 | 0.000 | 0.003 | 0.006 | 0.007 | 0.008 | 0.010 |
| 12.50 | 0.000 | 0.002 | 0.005 | 0.006 | 0.007 | 0.009 |
| 13.50 | 0.001 | 0.003 | 0.006 | 0.007 | 0.009 | 0.012 |
| 14.50 | 0.005 | 0.007 | 0.010 | 0.013 | 0.016 | 0.020 |
| 15.50 | 0.008 | 0.015 | 0.024 | 0.030 | 0.031 | 0.032 |
| 16.50 | 0.043 | 0.050 | 0.049 | 0.046 | 0.036 | 0.031 |
| 17.50 | 0.059 | 0.044 | 0.034 | 0.030 | 0.025 | 0.022 |
| 18.50 | 0.025 | 0.023 | 0.021 | 0.019 | 0.016 | 0.013 |
| 19.50 | 0.019 | 0.012 | 0.011 | 0.009 | 0.007 | 0.007 |
| 20.50 | 0.003 | 0.003 | 0.003 | 0.003 | 0.003 | 0.004 |
| 21.50 | 0.000 | 0.001 | 0.001 | 0.002 | 0.002 | 0.002 |
| 22.50 | 0.000 | 0.001 | 0.001 | 0.001 | 0.001 | 0.001 |
| 23.50 | 0.000 | 0.000 | 0.001 | 0.001 | 0.001 | 0.001 |
| 24.50 | 0.000 | 0.000 | 0.000 | 0.001 | 0.001 | 0.001 |
| 25.50 | 0.000 | 0.000 | 0.000 | 0.000 | 0.001 | 0.001 |
| 26.50 | 0.000 | 0.000 | 0.000 | 0.000 | 0.001 | 0.001 |
| 27.50 | 0.000 | 0.000 | 0.000 | 0.000 | 0.001 | 0.001 |
| 28.50 | 0.000 | 0.000 | 0.000 | 0.000 | 0.001 | 0.001 |
| 29.50 | 0.000 | 0.000 | 0.000 | 0.001 | 0.001 | 0.001 |

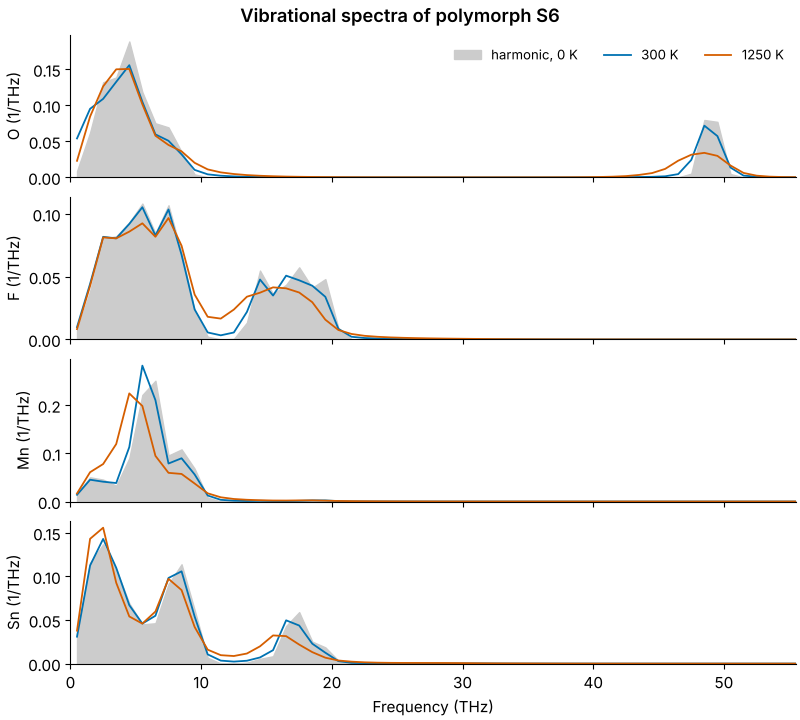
Each element's vibrational spectrum in polymorph S6, from its velocities at 300 and 1250 K, over the harmonic spectrum of the same box at 0 K (grey). Each curve has an area of 1.

Each element's mean frequency is the first moment of its spectrum before smoothing, from 0.2 THz to a quarter above the highest harmonic mode. Broad tails count in it, so it can rise while the peaks fall. The table has it in THz, with the error from the scatter between parts of the run, and its change from the harmonic one.

| Element | Harmonic | 300 K | 550 K | 775 K | 1000 K | 1250 K |
| --- | --- | --- | --- | --- | --- | --- |
| O | 11.93 | 12.16 ± 0.16 (+2.0%) | 11.30 ± 0.08 (−5.3%) | 12.05 ± 0.21 (+1.0%) | 12.72 ± 0.14 (+6.6%) | 12.02 ± 0.17 (+0.8%) |
| F | 8.89 | 8.79 ± 0.07 (−1.1%) | 8.82 ± 0.08 (−0.8%) | 8.87 ± 0.06 (−0.3%) | 8.82 ± 0.03 (−0.8%) | 8.77 ± 0.06 (−1.4%) |
| Mn | 6.11 | 6.04 ± 0.03 (−1.1%) | 5.92 ± 0.04 (−3.1%) | 5.77 ± 0.03 (−5.6%) | 5.69 ± 0.03 (−6.9%) | 5.44 ± 0.04 (−10.9%) |
| Sn | 6.94 | 6.94 ± 0.06 (−0.1%) | 7.01 ± 0.11 (+1.0%) | 6.88 ± 0.08 (−0.8%) | 6.68 ± 0.07 (−3.7%) | 6.65 ± 0.06 (−4.3%) |

In the runs beside the melt the potential warned, for 42% of the configurations, that its answers are less reliable.

## Ion migration in MnSnOF6, polymorph S6

Barriers to a vacancy's hops by the climbing-image nudged elastic band, in a learned interatomic potential that is given the cell's charge. It asks whether any ion moves easily enough to conduct. Only single vacancies are followed. Interstitials, the cost of making a vacancy, its trapping by dopants, grain boundaries and electronic conduction are left out, and the nuclei are classical. No run with vacancies was made. No barrier was checked in DFT.

### The cell

The hops below are between the numbered atoms of the cell as the potential relaxed it.

Relaxed again in the learned potential, the cell has 36 atoms, with a = 8.029, b = 8.103 and c = 8.103 Å, α = 90.0°, β = 90.0° and γ = 90.0°. Its volume is 14.644 Å³ per atom, 1.2% more than in r²SCAN+rVV10. This is the smallest cell with its shortest edges, and all directions below refer to it.

(This table is printed above, under “Molecular dynamics of MnSnOF6, polymorph S6”.)

### Hops of an F vacancy

Taking out one F ion leaves a cell of charge +1, by the nominal charges, and that was given to the potential. The box was 2×2×2 cells, with 288 sites and a width of 16.1 Å. All energies are differences at one charge. In P4_222 the cell's 24 F sites are of 3 kinds, with 95 distinct hops of up to 6.5 Å. The shortest, and any others needed to join the sites, were calculated, 17 in all. A longer hop, or a way through another element's sites, can be easier, so the barriers below are upper bounds in that respect.

For each hop both ends were relaxed, and a band of seven images between them was relaxed with its highest image climbing to the saddle, until no nudged force was over 0.03 eV/Å. Each band follows, with the moving ion's fractional coordinates. Energies are measured from the lowest point of all the bands, which is the vacancy's lowest form and can lie between two sites. A band can settle on a ridge or fail to converge, so those that failed, and those within 0.25 eV of the highest crossing, were tried twice more from other starts. The lowest is kept.

Hop 1 takes the ion from the site of atom 22 in cell [0 0 0] to that of atom 10. At the highest image its neighbours are Sn at 2.03, Mn at 2.06, O at 2.60, F at 2.81, F at 2.83, F at 2.84 Å.

| Path (Å) | x | y | z | Energy (eV) |
| --- | --- | --- | --- | --- |
| 0.00 | 0.794 | 0.015 | 0.244 | 0.000 |
| 0.67 | 0.825 | 0.029 | 0.233 | 0.125 |
| 1.35 | 0.873 | 0.062 | 0.220 | 0.607 |
| 2.03 | 0.914 | 0.103 | 0.211 | 1.297 |
| 2.71 | 0.924 | 0.131 | 0.215 | 1.602 |
| 3.40 | 0.955 | 0.176 | 0.214 | 1.580 |
| 4.09 | 0.971 | 0.212 | 0.216 | 1.553 |
| 4.79 | 0.981 | 0.235 | 0.210 | 1.583 |
| 5.51 | 1.000 | 0.265 | 0.206 | 2.036 |

Hop 2 takes the ion from the site of atom 26 in cell [0 0 0] to that of atom 5. At the highest image its neighbours are Sn at 2.05, Mn at 2.07, O at 2.70, O at 2.80, F at 2.81, O at 2.84 Å.

| Path (Å) | x | y | z | Energy (eV) |
| --- | --- | --- | --- | --- |
| 0.00 | 0.265 | 0.721 | 0.014 | 0.079 |
| 0.63 | 0.268 | 0.688 | 0.029 | 0.195 |
| 1.28 | 0.278 | 0.649 | 0.057 | 0.621 |
| 1.93 | 0.287 | 0.612 | 0.095 | 1.260 |
| 2.59 | 0.285 | 0.600 | 0.121 | 1.528 |
| 3.27 | 0.283 | 0.564 | 0.164 | 1.550 |
| 3.96 | 0.279 | 0.540 | 0.195 | 1.549 |
| 4.65 | 0.278 | 0.526 | 0.220 | 1.592 |
| 5.34 | 0.279 | 0.507 | 0.240 | 2.037 |

Hop 4 takes the ion from the site of atom 18 in cell [0 0 0] to that of atom 10. At the highest image its neighbours are Sn at 2.02, Mn at 2.06, O at 2.65, O at 2.71, F at 2.75, F at 2.76 Å.

| Path (Å) | x | y | z | Energy (eV) |
| --- | --- | --- | --- | --- |
| 0.00 | 0.760 | 0.231 | 0.499 | 1.869 |
| 0.86 | 0.760 | 0.236 | 0.490 | 1.451 |
| 1.71 | 0.784 | 0.228 | 0.476 | 1.528 |
| 2.58 | 0.806 | 0.225 | 0.464 | 1.636 |
| 3.45 | 0.852 | 0.217 | 0.428 | 1.766 |
| 4.31 | 0.893 | 0.210 | 0.411 | 1.649 |
| 5.18 | 0.943 | 0.223 | 0.350 | 0.838 |
| 6.04 | 0.974 | 0.242 | 0.284 | 0.210 |
| 6.88 | 0.984 | 0.257 | 0.226 | 0.079 |

Hop 9 takes the ion from the site of atom 8 in cell [0 −1 1] to that of atom 7. At the highest image its neighbours are Mn at 2.04, Sn at 2.72, Sn at 2.72, F at 2.77, F at 2.77, F at 2.84 Å. The tries that converged had saddles at 2.605 and 2.574 eV.

| Path (Å) | x | y | z | Energy (eV) |
| --- | --- | --- | --- | --- |
| 0.00 | 0.228 | 0.003 | 1.232 | 2.037 |
| 1.01 | 0.238 | 0.013 | 1.208 | 2.077 |
| 2.05 | 0.233 | 0.009 | 1.217 | 1.548 |
| 3.07 | 0.242 | 0.023 | 1.165 | 1.714 |
| 4.09 | 0.250 | 0.082 | 1.081 | 2.574 |
| 4.96 | 0.256 | 0.142 | 1.030 | 1.866 |
| 5.82 | 0.257 | 0.166 | 1.021 | 2.406 |
| 6.65 | 0.265 | 0.203 | 1.011 | 2.107 |
| 7.48 | 0.272 | 0.231 | 1.003 | 2.036 |

A hop's forward barrier is its saddle less its start, and its backward one the saddle less its end. The last column is the furthest that any other atom ends from where it began, which is large when the hop rearranges its surroundings.

| Hop | Length (Å) | Start (eV) | Saddle (eV) | End (eV) | Forward (eV) | Back (eV) | Steps | Others move (Å) |
| --- | --- | --- | --- | --- | --- | --- | --- | --- |
| 1 | 2.72 | 0.000 | 2.036 | 2.036 | 2.036 | 0.000 | 328 | 1.92 |
| 2 | 2.73 | 0.079 | 2.037 | 2.037 | 1.958 | 0.000 | 180 | 2.06 |
| 3 | 2.74 | did not converge |  |  |  |  |  |  |
| 4 | 2.80 | 1.869 | 1.869 | 0.079 | 0.000 | 1.791 | 217 | 2.10 |
| 5 | 2.81 | did not converge |  |  |  |  |  |  |
| 6 | 2.81 | did not converge |  |  |  |  |  |  |
| 7 | 2.81 | did not converge |  |  |  |  |  |  |
| 8 | 2.86 | did not converge |  |  |  |  |  |  |
| 9 | 2.89 | 2.037 | 2.574 | 2.036 | 0.537 | 0.538 | 175 | 0.23 |
| 10 | 2.89 | did not converge |  |  |  |  |  |  |
| 11 | 2.96 | did not converge |  |  |  |  |  |  |
| 12 | 3.09 | did not converge |  |  |  |  |  |  |
| 13 | 3.11 | did not converge |  |  |  |  |  |  |
| 14 | 3.17 | did not converge |  |  |  |  |  |  |
| 15 | 3.42 | did not converge |  |  |  |  |  |  |
| 16 | 3.56 | did not converge |  |  |  |  |  |  |
| 17 | 3.59 | did not converge |  |  |  |  |  |  |

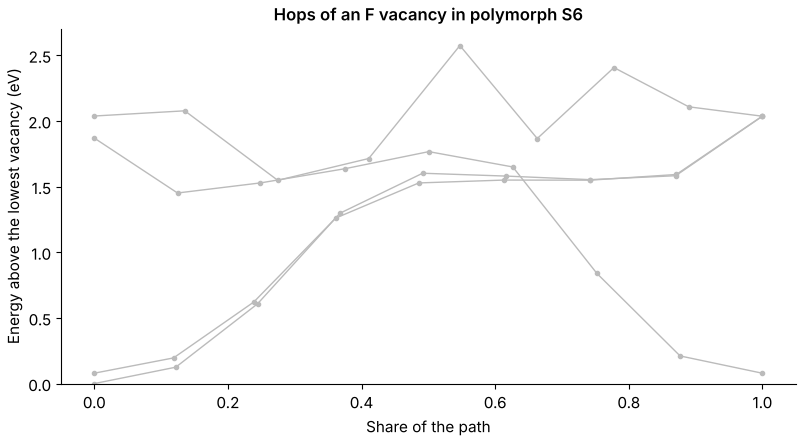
The energy along 4 hops of an F vacancy in polymorph S6, with a point for each image of the band.

The ends also give a vacancy's energy on each kind of site. Where the lowest and highest differ, the vacancy can relax in more than one way.

| Atoms | Lowest end (eV) | Highest end (eV) |
| --- | --- | --- |
| 9, 10, 11, 12, 20, 21, 24 and 27 | 0.000 | 1.869 |
| 5, 6, 15, 16, 18, 19, 25 and 28 | 0.079 | 0.079 |
| 7, 8, 13, 14, 17, 22, 23 and 26 | 2.036 | 2.037 |

An easy hop may only rattle a vacancy between two sites. So the hops and their copies under the symmetry were added in order of their saddles, until they joined a site to its own image in another cell. That saddle, measured from the lowest vacancy, is the barrier to crossing the crystal.

The bands that converged don't join the F sites into any path across the crystal. Of the 17, 13 did not converge, so such a path may exist.

With no vacancies put in, no diffusion of F through the framework was resolved in 40 ps at up to 1250 K.

In the bands of F the potential warned, for 38% of the configurations, that its answers are less reliable.

